# Simulated properties of Zn3Ag2As2O9, polymorph S17

The nominal charges in Zn3Ag2As2O9 are Zn +2, Ag +1, As +5 and O -2. A structure search gave the polymorphs and their orderings their names. “The learned potential” is the interatomic potential of that search. Our DFT code, like VASP, is a plane-wave DFT code. These logs supplement a report on the compound, whose other calculations supply the inputs that aren't derived here.

S17, an ordered state, as relaxed in r²SCAN+rVV10 with no U, in fractional coordinates:
P1; a 7.794, b 9.818, c 10.471, α 90.9, β 91.0, γ 90.6
Zn 0.899 0.581 0.766
Zn 0.198 0.735 0.925
Zn 0.167 0.748 0.578
Zn 0.708 0.257 0.069
Zn 0.673 0.260 0.419
Zn 0.315 0.246 0.911
Zn 0.303 0.252 0.562
Zn 0.807 0.764 0.069
Zn 0.798 0.760 0.419
Zn 0.731 0.036 0.246
Zn 0.247 0.497 0.743
Zn 0.777 0.528 0.247
Ag 0.447 0.733 0.248
Ag 0.404 0.368 0.257
Ag 0.594 0.190 0.734
Ag 0.112 0.811 0.252
Ag 0.672 0.830 0.770
Ag 0.153 0.168 0.226
Ag 0.951 0.243 0.742
Ag 0.244 0.956 0.737
As 0.557 0.547 0.554
As 0.570 0.529 0.969
As 0.445 0.970 0.045
As 0.456 0.968 0.479
As 0.947 0.035 0.504
As 0.951 0.029 0.948
As 0.067 0.459 0.034
As 0.033 0.462 0.468
O 0.204 0.369 0.421
O 0.228 0.347 0.064
O 0.703 0.617 0.657
O 0.737 0.636 0.929
O 0.287 0.859 0.447
O 0.302 0.967 0.163
O 0.783 0.139 0.543
O 0.802 0.039 0.830
O 0.617 0.366 0.928
O 0.557 0.375 0.547
O 0.045 0.632 0.444
O 0.120 0.622 0.070
O 0.989 0.862 0.981
O 0.923 0.870 0.551
O 0.422 0.132 0.439
O 0.490 0.129 0.992
O 0.360 0.596 0.597
O 0.389 0.575 0.894
O 0.635 0.911 0.107
O 0.619 0.914 0.383
O 0.120 0.099 0.583
O 0.138 0.095 0.897
O 0.894 0.412 0.117
O 0.859 0.405 0.384
O 0.504 0.960 0.636
O 0.395 0.862 0.922
O 0.892 0.115 0.082
O 0.958 0.032 0.341
O 0.012 0.438 0.627
O 0.024 0.442 0.874
O 0.555 0.542 0.133
O 0.609 0.613 0.409
O 0.636 0.219 0.241
O 0.320 0.306 0.740
O 0.842 0.717 0.241
O 0.111 0.688 0.752
Zn has 4 to 6 O at 1.88–2.32 Å (uncounted ones from 2.31); Ag has 4 to 6 O at 2.29–2.83 Å (uncounted ones from 2.75); As has 4 O at 1.67–1.73 Å; Ag–Ag contacts of 2.73 Å.
By those neighbours, the Zn polyhedra share corners, edges and faces with one another and form a three-dimensional network; the Ag polyhedra share corners and edges with one another and form chains; no two As share an anion. All the bonds between cations and anions together form a three-dimensional network.

A calculation below may use another cell or other axes, or relax the structure again.

## Charges and bonding of Zn3Ag2As2O9 in polymorph S17

It is one ordered structure, in space group P1.

Bader's analysis divides space at the surfaces across which the electron density has no gradient, so that each nucleus has a basin. The basins were found in the density of all electrons, rebuilt from the projector-augmented waves, with the weights of Yu and Trinkle in critic2. The smooth valence density was then added up in them, since a grid can't resolve the cusps at the nuclei.

The cell has 64 atoms, and these vectors in Å, which fix the axes x, y and z and all fractional coordinates: a₁ = (7.7945, -0.0045, 0.0026); a₂ = (-0.1052, 9.8175, -0.0102); a₃ = (-0.1917, -0.1622, 10.4682). The density is that of r²SCAN+rVV10 in VASP at 600 eV, on a 2×2×2 mesh of k-points, and is tabulated on a grid of 144×180×180 points.

```
       N       E                     dE             d eps       ncg     rms          rms(c)
DAV:   1    -0.655504518289E+03   -0.65550E+03   -0.15462E+01  9936   0.286E+01    0.389E+00
DAV:   2    -0.655342473604E+03    0.16204E+00   -0.20351E+00  9152   0.234E+01    0.171E+00
DAV:   3    -0.655354060766E+03   -0.11587E-01   -0.26795E-01 11192   0.535E+00    0.885E-01
DAV:   4    -0.655350651184E+03    0.34096E-02   -0.33706E-02 10184   0.323E+00    0.240E-01
DAV:   5    -0.655351055636E+03   -0.40445E-03   -0.14616E-02  9632   0.149E+00    0.814E-02
DAV:   6    -0.655351344035E+03   -0.28840E-03   -0.35447E-03  8104   0.741E-01    0.434E-02
DAV:   7    -0.655351341128E+03    0.29068E-05   -0.77365E-04  7816   0.446E-01    0.191E-02
DAV:   8    -0.655351346710E+03   -0.55822E-05   -0.33355E-04  6760   0.143E-01    0.140E-02
DAV:   9    -0.655351323702E+03    0.23008E-04   -0.56428E-05  5064   0.167E-01    0.580E-03
DAV:  10    -0.655351314151E+03    0.95508E-05   -0.18205E-05  4288   0.741E-02
   1 F= -.65535131E+03 E0= -.65535131E+03  d E =-.105933E-80
```

This is critic2's table, with the atoms in order of atomic number. Volumes are in bohr³, each of 0.14818 Å³. The last column has the valence electrons in each basin, and the columns cp, ncp and mult, which label the sites, aren't used. Nor are Pop and Lap, the sums of the whole density and its Laplacian, which the cusps spoil.

```
* Integrated atomic properties
# Integrable properties 1 to 4
# Id   cp   ncp   Name  Z   mult     Volume            Pop             Lap          electrons
  1    1    1      O    8   --   9.58819817E+01  9.19312508E+00 -7.38440530E-02  7.20780415E+00
  2    2    2      O    8   --   8.87486762E+01  9.18353830E+00 -1.05956571E-02  7.20762060E+00
  3    3    3      O    8   --   9.74712826E+01  9.23793141E+00  2.18795891E-02  7.24058887E+00
  4    4    4      O    8   --   8.62835262E+01  9.21619449E+00  9.15917128E-03  7.22791717E+00
  5    5    5      O    8   --   8.94353590E+01  9.16712822E+00  1.20960835E-01  7.20022721E+00
  6    6    6      O    8   --   9.39651586E+01  9.15708396E+00  4.44215182E-02  7.17808277E+00
  7    7    7      O    8   --   8.66529854E+01  9.23282625E+00  1.64008253E-02  7.21616101E+00
  8    8    8      O    8   --   9.26331397E+01  9.15702629E+00  3.97531586E-02  7.17683103E+00
  9    9    9      O    8   --   9.40786210E+01  9.27260594E+00 -6.25155592E-02  7.21210247E+00
  10   10   10     O    8   --   8.95659538E+01  9.20094423E+00  8.42373953E-02  7.22789293E+00
  11   11   11     O    8   --   9.35293475E+01  9.22719574E+00 -1.78181390E-01  7.23313661E+00
  12   12   12     O    8   --   9.69077715E+01  9.20309499E+00 -6.83468077E-02  7.21321203E+00
  13   13   13     O    8   --   8.91546537E+01  9.21788336E+00 -2.28327318E-01  7.24290915E+00
  14   14   14     O    8   --   9.28259850E+01  9.20971038E+00 -5.28460369E-02  7.21107719E+00
  15   15   15     O    8   --   8.74459507E+01  9.24961785E+00 -2.62209914E-01  7.21879445E+00
  16   16   16     O    8   --   8.83041249E+01  9.20202464E+00 -3.63404217E-02  7.22466978E+00
  17   17   17     O    8   --   9.56907015E+01  9.23512190E+00 -2.33556097E-03  7.25010883E+00
  18   18   18     O    8   --   9.30529774E+01  9.24434153E+00  4.89676991E-02  7.24122214E+00
  19   19   19     O    8   --   8.37064034E+01  9.24693346E+00  7.09351955E-02  7.25601500E+00
  20   20   20     O    8   --   8.32143501E+01  9.24907505E+00 -9.99012071E-02  7.24614419E+00
  21   21   21     O    8   --   8.57568577E+01  9.23095962E+00  7.71371715E-02  7.22462475E+00
  22   22   22     O    8   --   8.45731031E+01  9.23533055E+00  2.20346981E-01  7.24512236E+00
  23   23   23     O    8   --   9.14587246E+01  9.26701374E+00 -2.31204692E-02  7.24657895E+00
  24   24   24     O    8   --   9.12204235E+01  9.25684830E+00 -5.50658391E-02  7.24401852E+00
  25   25   25     O    8   --   8.92991419E+01  9.15795008E+00  4.50391342E-01  7.18475618E+00
  26   26   26     O    8   --   9.06012649E+01  9.25233420E+00 -8.19052561E-02  7.20925454E+00
  27   27   27     O    8   --   8.78018007E+01  9.19819867E+00 -3.66710082E-02  7.22566014E+00
  28   28   28     O    8   --   8.87892924E+01  9.22112630E+00  9.05931714E-02  7.21216172E+00
  29   29   29     O    8   --   8.48472716E+01  9.26265365E+00  4.30502987E-01  7.23815200E+00
  30   30   30     O    8   --   8.32553478E+01  9.20696324E+00  2.77681725E-01  7.23663078E+00
  31   31   31     O    8   --   8.61137057E+01  9.22159557E+00  8.77001103E-02  7.21449457E+00
  32   32   32     O    8   --   8.73074497E+01  9.21310564E+00 -3.14714363E-02  7.23535716E+00
  33   33   33     O    8   --   8.65712877E+01  9.19660353E+00 -6.45168655E-03  7.21785216E+00
  34   34   34     O    8   --   8.34638357E+01  9.27894455E+00  2.65842329E-01  7.22280611E+00
  35   35   35     O    8   --   7.95835561E+01  9.21984232E+00 -3.00922949E-01  7.22527613E+00
  36   36   36     O    8   --   8.64946887E+01  9.23846488E+00 -2.03183173E-02  7.22996904E+00
  37   37   37     Zn   30  --   6.90690079E+01  2.77957520E+01  5.85242568E-03  1.06374229E+01
  38   38   38     Zn   30  --   6.51393016E+01  2.74469859E+01 -2.23900430E-02  1.06413044E+01
  39   39   39     Zn   30  --   6.43606213E+01  2.86811260E+01  3.34602268E-02  1.06560081E+01
  40   40   40     Zn   30  --   6.63205444E+01  2.79973470E+01  8.08469979E-02  1.06404337E+01
  41   41   41     Zn   30  --   6.32122341E+01  2.82540340E+01 -1.21077939E-01  1.06561542E+01
  42   42   42     Zn   30  --   6.50837038E+01  2.83286388E+01 -1.09754863E-01  1.06530706E+01
  43   43   43     Zn   30  --   6.33717296E+01  2.75888905E+01 -1.00500505E-01  1.06451623E+01
  44   44   44     Zn   30  --   6.66934246E+01  2.74866855E+01 -2.22726808E-02  1.06728764E+01
  45   45   45     Zn   30  --   6.55650875E+01  2.78678413E+01 -2.11103180E-04  1.06475359E+01
  46   46   46     Zn   30  --   6.56441500E+01  2.80613615E+01  4.69620890E-02  1.06577108E+01
  47   47   47     Zn   30  --   6.08371773E+01  2.75160035E+01 -1.85959041E-02  1.06434822E+01
  48   48   48     Zn   30  --   6.51088641E+01  2.81971128E+01  1.91364139E-01  1.06521128E+01
  49   49   49     As   33  --   5.32478366E+01  2.89568030E+01 -1.06805656E-03  1.21836555E+01
  50   50   50     As   33  --   5.26620394E+01  2.94145137E+01  6.48927542E-02  1.22165406E+01
  51   51   51     As   33  --   5.10609171E+01  3.08601748E+01  4.93100339E-02  1.22128539E+01
  52   52   52     As   33  --   5.14874201E+01  3.01819710E+01 -2.33685582E-01  1.22141414E+01
  53   53   53     As   33  --   5.17139721E+01  2.89653054E+01 -1.15006255E-01  1.22151669E+01
  54   54   54     As   33  --   5.11233589E+01  2.95499322E+01  1.87142421E-01  1.22111315E+01
  55   55   55     As   33  --   5.26673188E+01  2.96045685E+01 -2.14067019E-01  1.22041862E+01
  56   56   56     As   33  --   5.29814682E+01  2.97582652E+01 -2.70973360E-01  1.22003141E+01
  57   57   57     Ag   47  --   1.29813150E+02  4.47745191E+01  6.52131262E-02  1.83291431E+01
  58   58   58     Ag   47  --   1.29553632E+02  4.59191407E+01  1.23286531E-01  1.83323240E+01
  59   59   59     Ag   47  --   1.19908752E+02  4.51024034E+01  8.57549213E-02  1.83009300E+01
  60   60   60     Ag   47  --   1.18744367E+02  4.66048337E+01 -2.50553202E-02  1.82932141E+01
  61   61   61     Ag   47  --   1.32780257E+02  4.46539317E+01  3.43915228E-02  1.82770590E+01
  62   62   62     Ag   47  --   1.30873147E+02  4.62811279E+01 -1.11360373E-01  1.82902956E+01
  63   63   63     Ag   47  --   1.20258213E+02  4.49209522E+01 -4.01123921E-01  1.83209478E+01
  64   64   64     Ag   47  --   1.20729422E+02  4.56689653E+01  7.31254196E-02  1.83495901E+01
------------------------------------------------------------------------------------------------
  Sum                            5.40569782E+03  1.26840052E+03 -2.35387959E-11  6.32000001E+02
```

critic2 took 28.2 s, reading the grids included, with 16 threads (AMD EPYC).

The basins hold 632.000 of the cell's 632 valence electrons, and fill 801.04 of its 801.04 Å³. An atom's charge is the valence count that the calculation gives it, less the electrons N in its basin. Its radius is that of a sphere of the basin's volume.

| Site | Atoms | Fractional position | Valence | N | Charge (e) | Volume (Å³) | Radius (Å) |
| --- | --- | --- | --- | --- | --- | --- | --- |
| Zn1 | 1 | 0.899 0.581 0.766 | 12 | 10.637 | +1.363 | 10.23 | 1.35 |
| Zn2 | 1 | 0.198 0.735 0.925 | 12 | 10.641 | +1.359 | 9.65 | 1.32 |
| Zn3 | 1 | 0.167 0.748 0.578 | 12 | 10.656 | +1.344 | 9.54 | 1.32 |
| Zn4 | 1 | 0.708 0.257 0.069 | 12 | 10.640 | +1.360 | 9.83 | 1.33 |
| Zn5 | 1 | 0.673 0.260 0.419 | 12 | 10.656 | +1.344 | 9.37 | 1.31 |
| Zn6 | 1 | 0.315 0.246 0.911 | 12 | 10.653 | +1.347 | 9.64 | 1.32 |
| Zn7 | 1 | 0.303 0.253 0.562 | 12 | 10.645 | +1.355 | 9.39 | 1.31 |
| Zn8 | 1 | 0.807 0.764 0.069 | 12 | 10.673 | +1.327 | 9.88 | 1.33 |
| Zn9 | 1 | 0.798 0.760 0.419 | 12 | 10.648 | +1.352 | 9.72 | 1.32 |
| Zn10 | 1 | 0.731 0.036 0.246 | 12 | 10.658 | +1.342 | 9.73 | 1.32 |
| Zn11 | 1 | 0.247 0.497 0.743 | 12 | 10.643 | +1.357 | 9.02 | 1.29 |
| Zn12 | 1 | 0.777 0.528 0.247 | 12 | 10.652 | +1.348 | 9.65 | 1.32 |
| Ag1 | 1 | 0.447 0.733 0.248 | 19 | 18.329 | +0.671 | 19.24 | 1.66 |
| Ag2 | 1 | 0.404 0.368 0.257 | 19 | 18.332 | +0.668 | 19.20 | 1.66 |
| Ag3 | 1 | 0.594 0.190 0.734 | 19 | 18.301 | +0.699 | 17.77 | 1.62 |
| Ag4 | 1 | 0.113 0.811 0.252 | 19 | 18.293 | +0.707 | 17.60 | 1.61 |
| Ag5 | 1 | 0.672 0.830 0.770 | 19 | 18.277 | +0.723 | 19.68 | 1.67 |
| Ag6 | 1 | 0.153 0.168 0.226 | 19 | 18.290 | +0.710 | 19.39 | 1.67 |
| Ag7 | 1 | 0.951 0.243 0.742 | 19 | 18.321 | +0.679 | 17.82 | 1.62 |
| Ag8 | 1 | 0.244 0.956 0.737 | 19 | 18.350 | +0.650 | 17.89 | 1.62 |
| As1 | 1 | 0.557 0.547 0.554 | 15 | 12.184 | +2.816 | 7.89 | 1.24 |
| As2 | 1 | 0.570 0.529 0.969 | 15 | 12.216 | +2.784 | 7.80 | 1.23 |
| As3 | 1 | 0.445 0.970 0.045 | 15 | 12.213 | +2.787 | 7.57 | 1.22 |
| As4 | 1 | 0.456 0.968 0.479 | 15 | 12.214 | +2.786 | 7.63 | 1.22 |
| As5 | 1 | 0.947 0.035 0.504 | 15 | 12.215 | +2.785 | 7.66 | 1.22 |
| As6 | 1 | 0.951 0.029 0.948 | 15 | 12.211 | +2.789 | 7.58 | 1.22 |
| As7 | 1 | 0.067 0.459 0.034 | 15 | 12.204 | +2.796 | 7.80 | 1.23 |
| As8 | 1 | 0.033 0.462 0.468 | 15 | 12.200 | +2.800 | 7.85 | 1.23 |
| O1 | 1 | 0.204 0.369 0.421 | 6 | 7.208 | -1.208 | 14.21 | 1.50 |
| O2 | 1 | 0.228 0.347 0.064 | 6 | 7.208 | -1.208 | 13.15 | 1.46 |
| O3 | 1 | 0.703 0.617 0.657 | 6 | 7.241 | -1.241 | 14.44 | 1.51 |
| O4 | 1 | 0.737 0.636 0.929 | 6 | 7.228 | -1.228 | 12.79 | 1.45 |
| O5 | 1 | 0.287 0.859 0.447 | 6 | 7.200 | -1.200 | 13.25 | 1.47 |
| O6 | 1 | 0.302 0.967 0.163 | 6 | 7.178 | -1.178 | 13.92 | 1.49 |
| O7 | 1 | 0.783 0.139 0.543 | 6 | 7.216 | -1.216 | 12.84 | 1.45 |
| O8 | 1 | 0.802 0.039 0.830 | 6 | 7.177 | -1.177 | 13.73 | 1.49 |
| O9 | 1 | 0.617 0.366 0.928 | 6 | 7.212 | -1.212 | 13.94 | 1.49 |
| O10 | 1 | 0.557 0.375 0.547 | 6 | 7.228 | -1.228 | 13.27 | 1.47 |
| O11 | 1 | 0.045 0.632 0.444 | 6 | 7.233 | -1.233 | 13.86 | 1.49 |
| O12 | 1 | 0.120 0.622 0.070 | 6 | 7.213 | -1.213 | 14.36 | 1.51 |
| O13 | 1 | 0.989 0.862 0.981 | 6 | 7.243 | -1.243 | 13.21 | 1.47 |
| O14 | 1 | 0.923 0.870 0.551 | 6 | 7.211 | -1.211 | 13.76 | 1.49 |
| O15 | 1 | 0.422 0.132 0.439 | 6 | 7.219 | -1.219 | 12.96 | 1.46 |
| O16 | 1 | 0.490 0.129 0.992 | 6 | 7.225 | -1.225 | 13.09 | 1.46 |
| O17 | 1 | 0.360 0.596 0.597 | 6 | 7.250 | -1.250 | 14.18 | 1.50 |
| O18 | 1 | 0.389 0.575 0.894 | 6 | 7.241 | -1.241 | 13.79 | 1.49 |
| O19 | 1 | 0.635 0.911 0.107 | 6 | 7.256 | -1.256 | 12.40 | 1.44 |
| O20 | 1 | 0.619 0.914 0.383 | 6 | 7.246 | -1.246 | 12.33 | 1.43 |
| O21 | 1 | 0.120 0.099 0.583 | 6 | 7.225 | -1.225 | 12.71 | 1.45 |
| O22 | 1 | 0.138 0.095 0.897 | 6 | 7.245 | -1.245 | 12.53 | 1.44 |
| O23 | 1 | 0.894 0.412 0.117 | 6 | 7.247 | -1.247 | 13.55 | 1.48 |
| O24 | 1 | 0.859 0.405 0.384 | 6 | 7.244 | -1.244 | 13.52 | 1.48 |
| O25 | 1 | 0.504 0.961 0.636 | 6 | 7.185 | -1.185 | 13.23 | 1.47 |
| O26 | 1 | 0.395 0.862 0.922 | 6 | 7.209 | -1.209 | 13.43 | 1.47 |
| O27 | 1 | 0.892 0.115 0.082 | 6 | 7.226 | -1.226 | 13.01 | 1.46 |
| O28 | 1 | 0.958 0.032 0.341 | 6 | 7.212 | -1.212 | 13.16 | 1.46 |
| O29 | 1 | 0.012 0.438 0.627 | 6 | 7.238 | -1.238 | 12.57 | 1.44 |
| O30 | 1 | 0.024 0.442 0.874 | 6 | 7.237 | -1.237 | 12.34 | 1.43 |
| O31 | 1 | 0.555 0.542 0.133 | 6 | 7.215 | -1.215 | 12.76 | 1.45 |
| O32 | 1 | 0.609 0.613 0.409 | 6 | 7.235 | -1.235 | 12.94 | 1.46 |
| O33 | 1 | 0.636 0.219 0.241 | 6 | 7.218 | -1.218 | 12.83 | 1.45 |
| O34 | 1 | 0.320 0.306 0.740 | 6 | 7.223 | -1.223 | 12.37 | 1.43 |
| O35 | 1 | 0.842 0.717 0.241 | 6 | 7.225 | -1.225 | 11.79 | 1.41 |
| O36 | 1 | 0.111 0.688 0.752 | 6 | 7.230 | -1.230 | 12.82 | 1.45 |

For an error bar the charges were found again in r²SCAN with lighter settings: 500 eV, a 1×1×1 mesh, a grid of 108×144×144 points and no rVV10.

```
* Integrated atomic properties
# Integrable properties 1 to 4
# Id   cp   ncp   Name  Z   mult     Volume            Pop             Lap          electrons
  1    1    1      O    8   --   9.58427236E+01  9.24626897E+00  1.47304808E-02  7.21067262E+00
  2    2    2      O    8   --   8.87991367E+01  9.21522043E+00  2.75110178E-02  7.21056513E+00
  3    3    3      O    8   --   9.75473267E+01  9.26355886E+00  1.96895032E-01  7.24289442E+00
  4    4    4      O    8   --   8.63027903E+01  9.18748609E+00 -5.87492374E-03  7.22979742E+00
  5    5    5      O    8   --   8.93727152E+01  9.17260594E+00  1.66993378E-01  7.20251549E+00
  6    6    6      O    8   --   9.40073681E+01  9.11361398E+00  8.30310135E-02  7.18018810E+00
  7    7    7      O    8   --   8.65355636E+01  9.19143583E+00 -1.73633268E-02  7.21747239E+00
  8    8    8      O    8   --   9.26875534E+01  9.10412102E+00  1.49624455E-03  7.17997467E+00
  9    9    9      O    8   --   9.41247383E+01  9.16155293E+00  2.16571211E-01  7.21274598E+00
  10   10   10     O    8   --   8.98110165E+01  9.28551048E+00  1.55057408E-01  7.22957609E+00
  11   11   11     O    8   --   9.37186817E+01  9.36830749E+00 -6.74435445E-02  7.23571212E+00
  12   12   12     O    8   --   9.70731292E+01  9.23466155E+00  4.35698926E-01  7.21559549E+00
  13   13   13     O    8   --   8.93224555E+01  9.29302240E+00  1.07117084E-01  7.24599183E+00
  14   14   14     O    8   --   9.29602910E+01  9.15933461E+00  1.38741358E-01  7.21439732E+00
  15   15   15     O    8   --   8.76325715E+01  9.19900231E+00  2.00829257E-01  7.22139653E+00
  16   16   16     O    8   --   8.83653329E+01  9.23644663E+00  2.19309159E-01  7.22577132E+00
  17   17   17     O    8   --   9.52335907E+01  9.35479066E+00 -2.33156850E-01  7.24823046E+00
  18   18   18     O    8   --   9.27669768E+01  9.30445053E+00 -1.35526841E-01  7.24025880E+00
  19   19   19     O    8   --   8.34989610E+01  9.19742424E+00 -1.71135780E-01  7.25548294E+00
  20   20   20     O    8   --   8.30085210E+01  9.24167418E+00 -4.41223164E-02  7.24736786E+00
  21   21   21     O    8   --   8.55371649E+01  9.28268327E+00 -1.17396349E-01  7.22614069E+00
  22   22   22     O    8   --   8.43775664E+01  9.26436952E+00 -2.56685841E-02  7.24560891E+00
  23   23   23     O    8   --   9.12971476E+01  9.20318018E+00 -2.04294668E-01  7.24715622E+00
  24   24   24     O    8   --   9.10158585E+01  9.20704901E+00  2.38752723E-02  7.24497064E+00
  25   25   25     O    8   --   8.93544941E+01  9.12255817E+00 -6.38831478E-01  7.18884052E+00
  26   26   26     O    8   --   9.05864165E+01  9.18789870E+00 -2.30219405E-02  7.21131056E+00
  27   27   27     O    8   --   8.76990601E+01  9.17560233E+00  2.21920551E-01  7.22741778E+00
  28   28   28     O    8   --   8.89150859E+01  9.18457622E+00 -1.14518731E-01  7.21597365E+00
  29   29   29     O    8   --   8.50789174E+01  9.22878774E+00 -3.02483533E-02  7.24324005E+00
  30   30   30     O    8   --   8.34889911E+01  9.21169055E+00 -1.07114525E+00  7.24166839E+00
  31   31   31     O    8   --   8.62806257E+01  9.41213154E+00 -9.44976639E-02  7.21792324E+00
  32   32   32     O    8   --   8.75960965E+01  9.26205005E+00 -2.27822456E-02  7.23966769E+00
  33   33   33     O    8   --   8.67547060E+01  9.17139862E+00 -2.24912402E-01  7.22011845E+00
  34   34   34     O    8   --   8.34649741E+01  9.17191815E+00 -5.59416485E-01  7.22052163E+00
  35   35   35     O    8   --   7.95026644E+01  9.23990523E+00 -6.64459650E-01  7.22343233E+00
  36   36   36     O    8   --   8.67361765E+01  9.30417574E+00  1.66957552E-01  7.23387729E+00
  37   37   37     Zn   30  --   6.86559528E+01  2.76026384E+01  4.17827929E-02  1.06301352E+01
  38   38   38     Zn   30  --   6.51086923E+01  2.75408764E+01  3.35248996E-02  1.06376405E+01
  39   39   39     Zn   30  --   6.44327647E+01  2.84662618E+01 -1.91612656E-01  1.06511987E+01
  40   40   40     Zn   30  --   6.63597308E+01  2.79508691E+01  1.81465607E-02  1.06377082E+01
  41   41   41     Zn   30  --   6.32390240E+01  2.73832392E+01 -3.32613513E-02  1.06527620E+01
  42   42   42     Zn   30  --   6.50406687E+01  2.79981079E+01  1.56891070E-01  1.06495722E+01
  43   43   43     Zn   30  --   6.33614675E+01  2.79656441E+01  3.59755654E-01  1.06409194E+01
  44   44   44     Zn   30  --   6.67068589E+01  3.43106111E+01  5.19811224E-01  1.06706020E+01
  45   45   45     Zn   30  --   6.54651220E+01  2.72666736E+01  7.94855043E-02  1.06429444E+01
  46   46   46     Zn   30  --   6.56994956E+01  2.83481951E+01  1.47552503E-01  1.06525221E+01
  47   47   47     Zn   30  --   6.09059835E+01  2.76717440E+01 -3.39148864E-02  1.06399166E+01
  48   48   48     Zn   30  --   6.52848668E+01  2.79422596E+01 -6.37775588E-02  1.06486674E+01
  49   49   49     As   33  --   5.32230862E+01  2.97783028E+01  1.09263589E-01  1.21860389E+01
  50   50   50     As   33  --   5.26784532E+01  2.87109777E+01 -6.15829780E-02  1.22192876E+01
  51   51   51     As   33  --   5.11939732E+01  2.89647975E+01 -3.82178972E-02  1.22167965E+01
  52   52   52     As   33  --   5.15843294E+01  2.97653026E+01  4.08068215E-01  1.22181695E+01
  53   53   53     As   33  --   5.17743081E+01  2.89226280E+01 -1.33845305E-01  1.22179303E+01
  54   54   54     As   33  --   5.12132405E+01  2.88356760E+01 -2.34887017E-01  1.22149023E+01
  55   55   55     As   33  --   5.26856438E+01  3.06947015E+01  5.65054385E-01  1.22069104E+01
  56   56   56     As   33  --   5.29653865E+01  2.86085736E+01  1.36711613E-01  1.22027627E+01
  57   57   57     Ag   47  --   1.29645557E+02  4.44161375E+01  3.48666474E-01  1.83214169E+01
  58   58   58     Ag   47  --   1.29150061E+02  4.53781264E+01 -1.38377326E-01  1.83226262E+01
  59   59   59     Ag   47  --   1.20020321E+02  4.47237713E+01  3.20461943E-02  1.83027825E+01
  60   60   60     Ag   47  --   1.18693136E+02  4.59565536E+01 -7.41524278E-03  1.82908828E+01
  61   61   61     Ag   47  --   1.32713924E+02  4.44357130E+01  2.54053316E-01  1.82715111E+01
  62   62   62     Ag   47  --   1.30639531E+02  4.43045679E+01 -1.01324556E-02  1.82826553E+01
  63   63   63     Ag   47  --   1.20189912E+02  4.63228588E+01  8.23920969E-02  1.83141122E+01
  64   64   64     Ag   47  --   1.20768941E+02  4.48245197E+01 -2.57098976E-01  1.83421628E+01
------------------------------------------------------------------------------------------------
  Sum                            5.40569782E+03  1.26725079E+03 -1.56014646E-11  6.32000012E+02
```

critic2 took 7.1 s, reading the grids included, with 16 threads (Intel(R) Xeon(R) Processor).

Then they were found with those settings in the hybrid HSE06.

```
       N       E                     dE             d eps       ncg     rms          rms(c)
DAV:   1    -0.380842070834E+03   -0.38084E+03   -0.11277E+01  1120   0.558E+01    0.591E+00
DAV:   2    -0.381203792188E+03   -0.36172E+00   -0.34109E+00  1072   0.771E+00    0.450E+00
DAV:   3    -0.381200463890E+03    0.33283E-02   -0.19808E-01  1232   0.369E+00    0.330E+00
DAV:   4    -0.381189119654E+03    0.11344E-01   -0.44532E-02   992   0.219E+00    0.237E+00
DAV:   5    -0.381183820275E+03    0.52994E-02   -0.79801E-03   592   0.874E-01    0.172E+00
DAV:   6    -0.381181098753E+03    0.27215E-02   -0.71054E-03   608   0.373E-01    0.126E+00
DAV:   7    -0.381179365611E+03    0.17331E-02   -0.14852E-03   432   0.235E-01    0.923E-01
DAV:   8    -0.381178374220E+03    0.99139E-03   -0.10147E-03   384   0.196E-01    0.670E-01
DAV:   9    -0.381177873801E+03    0.50042E-03   -0.10424E-03   384   0.185E-01    0.479E-01
DAV:  10    -0.381177627615E+03    0.24619E-03   -0.78035E-04   384   0.210E-01    0.341E-01
DAV:  11    -0.381177518743E+03    0.10887E-03   -0.65001E-04   384   0.180E-01    0.238E-01
DAV:  12    -0.381177482449E+03    0.36294E-04   -0.53052E-04   384   0.179E-01    0.165E-01
DAV:  13    -0.381177474550E+03    0.78993E-05   -0.39282E-04   384   0.169E-01    0.112E-01
DAV:  14    -0.381177485051E+03   -0.10501E-04   -0.32905E-04   384   0.137E-01
   1 F= -.38117749E+03 E0= -.38117749E+03  d E =-.117109E-15
```

```
* Integrated atomic properties
# Integrable properties 1 to 4
# Id   cp   ncp   Name  Z   mult     Volume            Pop             Lap          electrons
  1    1    1      O    8   --   9.66566383E+01  9.26550223E+00  3.59893599E-02  7.23032088E+00
  2    2    2      O    8   --   8.94401475E+01  9.23364478E+00  9.71557343E-03  7.22940379E+00
  3    3    3      O    8   --   9.83578068E+01  9.28172945E+00  1.93725814E-01  7.26158688E+00
  4    4    4      O    8   --   8.69878925E+01  9.20601359E+00 -6.49903027E-03  7.24865474E+00
  5    5    5      O    8   --   9.00529005E+01  9.19366227E+00  1.39835850E-01  7.22370204E+00
  6    6    6      O    8   --   9.47685080E+01  9.13557560E+00  7.41813544E-02  7.20248480E+00
  7    7    7      O    8   --   8.71393893E+01  9.21030058E+00 -2.59106460E-02  7.23649751E+00
  8    8    8      O    8   --   9.34180917E+01  9.12535141E+00  2.52047335E-03  7.20143567E+00
  9    9    9      O    8   --   9.50913826E+01  9.18273553E+00  2.07814206E-01  7.23432636E+00
  10   10   10     O    8   --   9.05846037E+01  9.30520923E+00  1.52118021E-01  7.24957897E+00
  11   11   11     O    8   --   9.45978281E+01  9.38757303E+00 -5.62491299E-02  7.25538187E+00
  12   12   12     O    8   --   9.81103244E+01  9.25596940E+00  4.44396390E-01  7.23745515E+00
  13   13   13     O    8   --   9.00485749E+01  9.31137016E+00  1.17131294E-01  7.26469839E+00
  14   14   14     O    8   --   9.37837389E+01  9.17994535E+00  1.25549322E-01  7.23508613E+00
  15   15   15     O    8   --   8.83428662E+01  9.21973784E+00  1.94945049E-01  7.24222995E+00
  16   16   16     O    8   --   8.90721354E+01  9.25620415E+00  2.17285441E-01  7.24583444E+00
  17   17   17     O    8   --   9.59558342E+01  9.37238621E+00 -2.66072531E-01  7.26634775E+00
  18   18   18     O    8   --   9.34223499E+01  9.32268966E+00 -1.23587942E-01  7.25908707E+00
  19   19   19     O    8   --   8.41359025E+01  9.21490321E+00 -1.81951821E-01  7.27321205E+00
  20   20   20     O    8   --   8.35837402E+01  9.25996634E+00 -3.15447386E-02  7.26581582E+00
  21   21   21     O    8   --   8.61375078E+01  9.30168028E+00 -1.18701455E-01  7.24534754E+00
  22   22   22     O    8   --   8.49850216E+01  9.28318886E+00 -3.69160772E-02  7.26470183E+00
  23   23   23     O    8   --   9.19660908E+01  9.22053282E+00 -2.08409223E-01  7.26504279E+00
  24   24   24     O    8   --   9.16711359E+01  9.22361972E+00  3.61666272E-02  7.26198003E+00
  25   25   25     O    8   --   9.00899199E+01  9.14435529E+00 -6.20690452E-01  7.21075856E+00
  26   26   26     O    8   --   9.13257132E+01  9.20743636E+00 -4.71682681E-03  7.23120230E+00
  27   27   27     O    8   --   8.83892279E+01  9.19461157E+00  1.93488051E-01  7.24676158E+00
  28   28   28     O    8   --   8.96551987E+01  9.20504238E+00 -9.75777543E-02  7.23658405E+00
  29   29   29     O    8   --   8.57472143E+01  9.24866284E+00 -2.69455779E-02  7.26333279E+00
  30   30   30     O    8   --   8.41534325E+01  9.23120768E+00 -1.08004563E+00  7.26144683E+00
  31   31   31     O    8   --   8.70091964E+01  9.43311012E+00 -8.65697105E-02  7.23928679E+00
  32   32   32     O    8   --   8.83474093E+01  9.28146860E+00 -2.17645840E-02  7.25941334E+00
  33   33   33     O    8   --   8.74478965E+01  9.18897477E+00 -2.19514244E-01  7.23731674E+00
  34   34   34     O    8   --   8.41390458E+01  9.19096120E+00 -5.49469486E-01  7.23901304E+00
  35   35   35     O    8   --   8.00845625E+01  9.25687793E+00 -6.73576019E-01  7.23994135E+00
  36   36   36     O    8   --   8.75490770E+01  9.32306205E+00  1.62118743E-01  7.25239090E+00
  37   37   37     Zn   30  --   6.77142182E+01  2.75884125E+01  3.82038874E-02  1.06161710E+01
  38   38   38     Zn   30  --   6.43348547E+01  2.75290425E+01  4.37003213E-02  1.06258766E+01
  39   39   39     Zn   30  --   6.36305912E+01  2.84513202E+01 -1.94449604E-01  1.06362701E+01
  40   40   40     Zn   30  --   6.55074279E+01  2.79378119E+01  3.46996503E-02  1.06248363E+01
  41   41   41     Zn   30  --   6.25378374E+01  2.73728496E+01 -3.48467256E-02  1.06423154E+01
  42   42   42     Zn   30  --   6.42695031E+01  2.79856222E+01  1.39987241E-01  1.06371308E+01
  43   43   43     Zn   30  --   6.26253848E+01  2.79533501E+01  3.68024252E-01  1.06286496E+01
  44   44   44     Zn   30  --   6.58535732E+01  3.42972082E+01  5.28521033E-01  1.06573959E+01
  45   45   45     Zn   30  --   6.46045345E+01  2.72516526E+01  9.16079213E-02  1.06281282E+01
  46   46   46     Zn   30  --   6.49136316E+01  2.83347874E+01  1.48069886E-01  1.06392314E+01
  47   47   47     Zn   30  --   6.02836552E+01  2.76604689E+01 -3.51100900E-02  1.06286941E+01
  48   48   48     Zn   30  --   6.44658842E+01  2.79291895E+01 -7.92140444E-02  1.06357967E+01
  49   49   49     As   33  --   5.18851304E+01  2.97238048E+01  1.41142747E-01  1.21296174E+01
  50   50   50     As   33  --   5.13864346E+01  2.86549231E+01 -4.00827030E-02  1.21614240E+01
  51   51   51     As   33  --   4.99955477E+01  2.89097299E+01 -2.99454378E-02  1.21597675E+01
  52   52   52     As   33  --   5.03432677E+01  2.97097219E+01  3.79784516E-01  1.21607123E+01
  53   53   53     As   33  --   5.05201808E+01  2.88671634E+01 -1.17072319E-01  1.21605941E+01
  54   54   54     As   33  --   4.99857557E+01  2.87804839E+01 -2.17259846E-01  1.21577224E+01
  55   55   55     As   33  --   5.14028007E+01  3.06395513E+01  5.67640292E-01  1.21499118E+01
  56   56   56     As   33  --   5.16584172E+01  2.85539150E+01  1.40650553E-01  1.21462278E+01
  57   57   57     Ag   47  --   1.28606723E+02  4.43960303E+01  3.54639990E-01  1.83017245E+01
  58   58   58     Ag   47  --   1.28445181E+02  4.53674186E+01 -1.35015339E-01  1.83120595E+01
  59   59   59     Ag   47  --   1.19334932E+02  4.47124171E+01  1.70051142E-02  1.82912961E+01
  60   60   60     Ag   47  --   1.18075002E+02  4.59520141E+01 -7.18532932E-02  1.82861958E+01
  61   61   61     Ag   47  --   1.31845559E+02  4.44263370E+01  2.53030221E-01  1.82622415E+01
  62   62   62     Ag   47  --   1.29652566E+02  4.42893440E+01 -1.21721022E-02  1.82677223E+01
  63   63   63     Ag   47  --   1.19465455E+02  4.63116348E+01  6.65274217E-02  1.83028449E+01
  64   64   64     Ag   47  --   1.20105466E+02  4.48142614E+01 -2.16482238E-01  1.83317930E+01
------------------------------------------------------------------------------------------------
  Sum                            5.40569782E+03  1.26725573E+03 -6.65581479E-12  6.32000012E+02
```

The error bar is the root of the sum of the squares of the two changes in each element's mean. It covers the settings and the choice between these two functionals, and not the choice of how to divide space.

| Element | First run (e) | Lighter settings (e) | HSE06 (e) | ± |
| --- | --- | --- | --- | --- |
| Zn | +1.350 | +1.354 | +1.367 | 0.013 |
| Ag | +0.688 | +0.694 | +0.706 | 0.013 |
| As | +2.793 | +2.790 | +2.847 | 0.057 |
| O | -1.223 | -1.225 | -1.245 | 0.020 |

Hirshfeld's rule divides space otherwise. It shares the density at each point among the atoms in proportion to their free, neutral densities, and usually gives smaller charges. Here it was applied to the smooth valence density of the first run.

```
* Integrated atomic properties
# Integrable properties 1 to 4
# Id   cp   ncp   Name  Z   mult     Volume            Pop             Lap          electrons
  1    1    1      O    8   --   5.95104443E+01  8.30456624E+00 -2.04632192E+00  6.33926908E+00
  2    2    2      O    8   --   5.67542004E+01  8.28782777E+00 -2.07463702E+00  6.33142879E+00
  3    3    3      O    8   --   5.93969456E+01  8.32707074E+00 -2.07150858E+00  6.34982557E+00
  4    4    4      O    8   --   5.48234071E+01  8.28781840E+00 -2.18303980E+00  6.31723586E+00
  5    5    5      O    8   --   5.76991577E+01  8.28548651E+00 -2.05429862E+00  6.33815801E+00
  6    6    6      O    8   --   6.08575102E+01  8.31475544E+00 -1.91826365E+00  6.35796985E+00
  7    7    7      O    8   --   5.60163174E+01  8.33543721E+00 -2.06935872E+00  6.33902784E+00
  8    8    8      O    8   --   6.01585995E+01  8.31335424E+00 -1.92381167E+00  6.35497294E+00
  9    9    9      O    8   --   5.96568879E+01  8.37696171E+00 -2.04216238E+00  6.33716232E+00
  10   10   10     O    8   --   5.63140716E+01  8.28160473E+00 -2.12772189E+00  6.32901266E+00
  11   11   11     O    8   --   5.77752734E+01  8.30810606E+00 -2.12324500E+00  6.33456258E+00
  12   12   12     O    8   --   6.09949849E+01  8.31656879E+00 -2.01933965E+00  6.34773532E+00
  13   13   13     O    8   --   5.58484451E+01  8.27949069E+00 -2.15521416E+00  6.32369373E+00
  14   14   14     O    8   --   5.95065411E+01  8.30364415E+00 -2.09186810E+00  6.32407717E+00
  15   15   15     O    8   --   5.67547633E+01  8.34213619E+00 -2.09607180E+00  6.33142382E+00
  16   16   16     O    8   --   5.60721450E+01  8.28406539E+00 -2.11856317E+00  6.32666048E+00
  17   17   17     O    8   --   5.83483754E+01  8.30214957E+00 -2.15199793E+00  6.33777425E+00
  18   18   18     O    8   --   5.77747374E+01  8.32066176E+00 -2.14153003E+00  6.33870400E+00
  19   19   19     O    8   --   5.29990540E+01  8.29609421E+00 -2.20092467E+00  6.32305815E+00
  20   20   20     O    8   --   5.29548955E+01  8.31068419E+00 -2.22406733E+00  6.32633892E+00
  21   21   21     O    8   --   5.49131158E+01  8.32701022E+00 -2.09832507E+00  6.34168772E+00
  22   22   22     O    8   --   5.42958740E+01  8.31455108E+00 -2.11234944E+00  6.34511944E+00
  23   23   23     O    8   --   5.68863326E+01  8.33334754E+00 -2.15422973E+00  6.33286381E+00
  24   24   24     O    8   --   5.68522252E+01  8.32193264E+00 -2.14070245E+00  6.32845979E+00
  25   25   25     O    8   --   5.80319270E+01  8.30661614E+00 -1.94214724E+00  6.35554116E+00
  26   26   26     O    8   --   5.80301458E+01  8.35838824E+00 -2.03194220E+00  6.33553537E+00
  27   27   27     O    8   --   5.56918880E+01  8.27962840E+00 -2.13711415E+00  6.32677168E+00
  28   28   28     O    8   --   5.64985809E+01  8.32228189E+00 -2.08471407E+00  6.33317134E+00
  29   29   29     O    8   --   5.40150280E+01  8.34017198E+00 -2.17110897E+00  6.33645615E+00
  30   30   30     O    8   --   5.33928499E+01  8.27976003E+00 -2.17318694E+00  6.32919995E+00
  31   31   31     O    8   --   5.55426433E+01  8.32279246E+00 -2.11301268E+00  6.33523110E+00
  32   32   32     O    8   --   5.50962817E+01  8.29132658E+00 -2.16106813E+00  6.33304676E+00
  33   33   33     O    8   --   5.52581468E+01  8.35447866E+00 -1.86980921E+00  6.37332250E+00
  34   34   34     O    8   --   5.39152913E+01  8.43006304E+00 -1.89643708E+00  6.37146429E+00
  35   35   35     O    8   --   5.19528490E+01  8.36587732E+00 -1.88332436E+00  6.36887028E+00
  36   36   36     O    8   --   5.44853856E+01  8.36779805E+00 -2.00330874E+00  6.35647698E+00
  37   37   37     Zn   30  --   1.09418583E+02  2.87429735E+01  2.37066020E+00  1.15909401E+01
  38   38   38     Zn   30  --   1.04972118E+02  2.84137418E+01  2.41186380E+00  1.16153250E+01
  39   39   39     Zn   30  --   1.05307431E+02  2.96371716E+01  2.41990240E+00  1.16192428E+01
  40   40   40     Zn   30  --   1.05426312E+02  2.89594048E+01  2.38871170E+00  1.16097986E+01
  41   41   41     Zn   30  --   1.01543690E+02  2.92266681E+01  2.37016786E+00  1.16360231E+01
  42   42   42     Zn   30  --   1.02868914E+02  2.92881464E+01  2.33285459E+00  1.16200538E+01
  43   43   43     Zn   30  --   1.00069585E+02  2.85586738E+01  2.40847658E+00  1.16226392E+01
  44   44   44     Zn   30  --   1.03223870E+02  2.84322304E+01  2.23382850E+00  1.16258413E+01
  45   45   45     Zn   30  --   1.01766740E+02  2.88174796E+01  2.35863785E+00  1.16048007E+01
  46   46   46     Zn   30  --   1.01873871E+02  2.89996272E+01  2.31441665E+00  1.16032658E+01
  47   47   47     Zn   30  --   9.67313993E+01  2.84978249E+01  2.46450088E+00  1.16321156E+01
  48   48   48     Zn   30  --   1.01360594E+02  2.91501750E+01  2.34042848E+00  1.16122685E+01
  49   49   49     As   33  --   1.28401280E+02  3.11844182E+01  4.62413668E+00  1.43207579E+01
  50   50   50     As   33  --   1.21930488E+02  3.16163516E+01  4.60617174E+00  1.43287297E+01
  51   51   51     As   33  --   1.18689406E+02  3.30845197E+01  4.61538544E+00  1.43468869E+01
  52   52   52     As   33  --   1.18042261E+02  3.24027118E+01  4.65731310E+00  1.43452997E+01
  53   53   53     As   33  --   1.18194431E+02  3.11799679E+01  4.64034759E+00  1.43394185E+01
  54   54   54     As   33  --   1.18410220E+02  3.17860750E+01  4.61461579E+00  1.43558545E+01
  55   55   55     As   33  --   1.22679607E+02  3.18238964E+01  4.60749404E+00  1.43327678E+01
  56   56   56     As   33  --   1.25765151E+02  3.19772004E+01  4.58669723E+00  1.43277557E+01
  57   57   57     Ag   47  --   1.48086505E+02  4.51502601E+01  1.10333502E+00  1.87061159E+01
  58   58   58     Ag   47  --   1.48026181E+02  4.62965693E+01  1.10342519E+00  1.87095202E+01
  59   59   59     Ag   47  --   1.40912523E+02  4.55080108E+01  1.23530330E+00  1.87059947E+01
  60   60   60     Ag   47  --   1.40862634E+02  4.70368859E+01  1.28946234E+00  1.87249376E+01
  61   61   61     Ag   47  --   1.56923715E+02  4.50812937E+01  1.28268493E+00  1.87051484E+01
  62   62   62     Ag   47  --   1.54558142E+02  4.66914991E+01  1.24945463E+00  1.87016849E+01
  63   63   63     Ag   47  --   1.38574993E+02  4.53270267E+01  1.16230123E+00  1.87289225E+01
  64   64   64     Ag   47  --   1.36001852E+02  4.60352127E+01  1.01414878E+00  1.87165820E+01
------------------------------------------------------------------------------------------------
  Sum                            5.40569782E+03  1.26840052E+03 -1.26970656E-10  6.32000001E+02
```

critic2 took 34.6 s, reading the grids included, with 16 threads (AMD EPYC).

| Element | Valence | Mean N | Hirshfeld charge (e) | Bader charge (e) |
| --- | --- | --- | --- | --- |
| Zn | 12 | 11.616 | +0.384 | +1.350 |
| Ag | 19 | 18.712 | +0.288 | +0.688 |
| As | 15 | 14.337 | +0.663 | +2.793 |
| O | 6 | 6.339 | -0.339 | -1.223 |

The nominal charges are oxidation states that were assumed with the composition, and not calculated, so they need not be this structure's. Against them the mean Bader charges are Zn +1.35 for +2 (67%), Ag +0.69 for +1 (69%), As +2.79 for +5 (56%) and O -1.22 for -2 (61%).

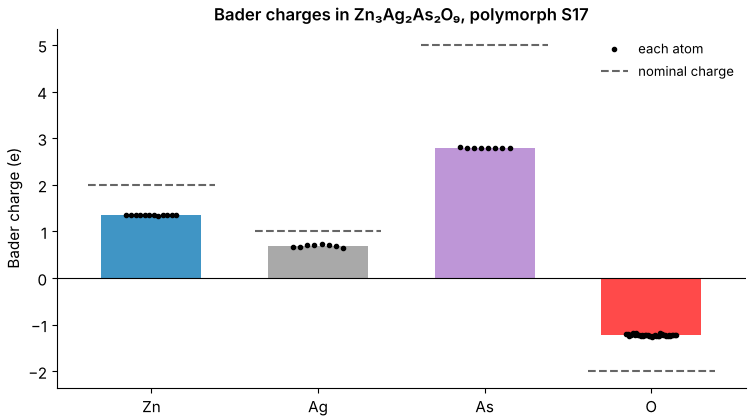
The Bader charge of each atom (dots) and each element's mean (bars), with the assumed nominal charges (dashed).

Neighbours are pairs with no third atom in the sphere that they span, and within 1.2 times either atom's nearest distance, with each distance scaled by the two covalent radii. A contact with under a fifth of the density of the densest one between the same elements is left out, as is one whose line dips twice. Along each pair's straight line the density of all electrons was interpolated, and its least value found. That lies close to the bond critical point of an unbent bond. It is low where closed shells touch, and higher where electrons are shared. Its place divides the distance into two radii.

| Pair | Distance (Å) | In the cell | Least density (e/Å³) | First radius (Å) | Second radius (Å) |
| --- | --- | --- | --- | --- | --- |
| As2–O18 | 1.672 | 1 | 1.420 | 0.80 | 0.87 |
| As3–O6 | 1.679 | 1 | 1.408 | 0.81 | 0.87 |
| As1–O17 | 1.681 | 1 | 1.396 | 0.81 | 0.87 |
| As5–O21 | 1.683 | 1 | 1.391 | 0.81 | 0.88 |
| As6–O8 | 1.685 | 1 | 1.395 | 0.81 | 0.88 |
| As4–O25 | 1.686 | 1 | 1.388 | 0.81 | 0.88 |
| As6–O22 | 1.686 | 1 | 1.376 | 0.81 | 0.88 |
| As7–O12 | 1.688 | 1 | 1.381 | 0.81 | 0.88 |
| As7–O23 | 1.688 | 1 | 1.374 | 0.81 | 0.88 |
| As8–O29 | 1.690 | 1 | 1.372 | 0.81 | 0.88 |
| As1–O3 | 1.691 | 1 | 1.352 | 0.81 | 0.88 |
| As2–O9 | 1.691 | 1 | 1.375 | 0.81 | 0.88 |
| As8–O11 | 1.692 | 1 | 1.368 | 0.81 | 0.88 |
| As1–O10 | 1.694 | 1 | 1.358 | 0.81 | 0.88 |
| As3–O26 | 1.694 | 1 | 1.363 | 0.81 | 0.88 |
| As8–O24 | 1.694 | 1 | 1.356 | 0.81 | 0.88 |
| As3–O16 | 1.695 | 1 | 1.359 | 0.81 | 0.88 |
| As5–O7 | 1.695 | 1 | 1.359 | 0.81 | 0.88 |
| As4–O15 | 1.698 | 1 | 1.353 | 0.82 | 0.88 |
| As6–O27 | 1.699 | 1 | 1.349 | 0.82 | 0.88 |
| As8–O1 | 1.701 | 1 | 1.342 | 0.82 | 0.88 |
| As7–O30 | 1.703 | 1 | 1.333 | 0.82 | 0.89 |
| As1–O32 | 1.706 | 1 | 1.328 | 0.82 | 0.89 |
| As6–O13 | 1.706 | 1 | 1.324 | 0.82 | 0.89 |
| As7–O2 | 1.708 | 1 | 1.326 | 0.82 | 0.89 |
| As4–O5 | 1.709 | 1 | 1.318 | 0.82 | 0.89 |
| As5–O28 | 1.711 | 1 | 1.315 | 0.82 | 0.89 |
| As4–O20 | 1.714 | 1 | 1.301 | 0.82 | 0.89 |
| As5–O14 | 1.714 | 1 | 1.312 | 0.82 | 0.89 |
| As2–O31 | 1.718 | 1 | 1.291 | 0.82 | 0.89 |
| As3–O19 | 1.721 | 1 | 1.275 | 0.81 | 0.91 |
| As2–O4 | 1.730 | 1 | 1.260 | 0.83 | 0.90 |
| Zn8–O35 | 1.884 | 1 | 0.735 | 0.92 | 0.96 |
| Zn6–O34 | 1.902 | 1 | 0.701 | 0.93 | 0.97 |
| Zn5–O33 | 1.915 | 1 | 0.684 | 0.94 | 0.98 |
| Zn7–O34 | 1.925 | 1 | 0.664 | 0.94 | 0.98 |
| Zn12–O35 | 1.927 | 1 | 0.673 | 0.94 | 0.98 |
| Zn1–O3 | 1.928 | 1 | 0.627 | 0.94 | 0.98 |
| Zn4–O33 | 1.931 | 1 | 0.656 | 0.95 | 0.98 |
| Zn9–O35 | 1.945 | 1 | 0.632 | 0.95 | 0.99 |
| Zn8–O13 | 1.958 | 1 | 0.605 | 0.96 | 1.00 |
| Zn10–O33 | 1.958 | 1 | 0.623 | 0.96 | 1.00 |
| Zn11–O34 | 1.962 | 1 | 0.617 | 0.96 | 1.00 |
| Zn1–O36 | 1.963 | 1 | 0.616 | 0.96 | 1.00 |
| Zn2–O26 | 1.966 | 1 | 0.588 | 0.96 | 1.00 |
| Zn2–O36 | 1.967 | 1 | 0.607 | 0.96 | 1.00 |
| Zn5–O7 | 1.967 | 1 | 0.586 | 0.96 | 1.00 |
| Zn4–O9 | 1.971 | 1 | 0.590 | 0.97 | 1.01 |
| Zn9–O14 | 1.975 | 1 | 0.590 | 0.97 | 1.01 |
| Zn3–O36 | 1.978 | 1 | 0.593 | 0.97 | 1.01 |
| Zn8–O4 | 1.978 | 1 | 0.579 | 0.97 | 1.01 |
| Zn5–O10 | 1.979 | 1 | 0.567 | 0.97 | 1.01 |
| Zn6–O16 | 1.982 | 1 | 0.567 | 0.97 | 1.01 |
| Zn7–O15 | 1.984 | 1 | 0.571 | 0.97 | 1.01 |
| Zn12–O24 | 1.986 | 1 | 0.566 | 0.97 | 1.01 |
| Zn2–O12 | 1.996 | 1 | 0.554 | 0.98 | 1.02 |
| Zn6–O2 | 1.998 | 1 | 0.550 | 0.98 | 1.02 |
| Zn12–O23 | 2.002 | 1 | 0.538 | 0.98 | 1.02 |
| Zn3–O5 | 2.003 | 1 | 0.540 | 0.98 | 1.02 |
| Zn10–O19 | 2.008 | 1 | 0.541 | 0.98 | 1.02 |
| Zn3–O11 | 2.009 | 1 | 0.534 | 0.98 | 1.02 |
| Zn4–O27 | 2.014 | 1 | 0.526 | 0.99 | 1.03 |
| Zn10–O28 | 2.018 | 1 | 0.526 | 0.99 | 1.03 |
| Zn6–O22 | 2.019 | 1 | 0.496 | 0.99 | 1.03 |
| Zn8–O19 | 2.024 | 1 | 0.501 | 0.99 | 1.03 |
| Zn7–O1 | 2.028 | 1 | 0.513 | 0.99 | 1.03 |
| Zn1–O30 | 2.033 | 1 | 0.503 | 1.00 | 1.04 |
| Zn11–O17 | 2.033 | 1 | 0.504 | 1.00 | 1.04 |
| Zn9–O32 | 2.049 | 1 | 0.491 | 1.00 | 1.04 |
| Zn11–O18 | 2.049 | 1 | 0.471 | 1.00 | 1.04 |
| Zn5–O24 | 2.062 | 1 | 0.459 | 1.01 | 1.05 |
| Zn7–O21 | 2.074 | 1 | 0.442 | 1.02 | 1.06 |
| Zn10–O20 | 2.082 | 1 | 0.449 | 1.02 | 1.06 |
| Zn12–O31 | 2.092 | 1 | 0.441 | 1.03 | 1.07 |
| Zn9–O20 | 2.105 | 1 | 0.423 | 1.03 | 1.07 |
| Zn4–O23 | 2.133 | 1 | 0.392 | 1.05 | 1.09 |
| Zn3–O17 | 2.140 | 1 | 0.373 | 1.05 | 1.09 |
| Zn2–O13 | 2.150 | 1 | 0.374 | 1.05 | 1.10 |
| Zn11–O36 | 2.166 | 1 | 0.396 | 1.04 | 1.13 |
| Zn2–O18 | 2.195 | 1 | 0.334 | 1.08 | 1.12 |
| Zn1–O4 | 2.199 | 1 | 0.341 | 1.08 | 1.12 |
| Zn1–O29 | 2.212 | 1 | 0.328 | 1.08 | 1.13 |
| Zn4–O16 | 2.232 | 1 | 0.313 | 1.09 | 1.14 |
| Zn11–O29 | 2.245 | 1 | 0.313 | 1.10 | 1.14 |
| Zn10–O27 | 2.289 | 1 | 0.276 | 1.12 | 1.17 |
| Zn11–O30 | 2.299 | 1 | 0.277 | 1.13 | 1.17 |
| Zn9–O11 | 2.320 | 1 | 0.260 | 1.14 | 1.18 |
| Ag4–O35 | 2.289 | 1 | 0.387 | 1.19 | 1.10 |
| Ag8–O25 | 2.300 | 1 | 0.373 | 1.20 | 1.10 |
| Ag8–O22 | 2.309 | 1 | 0.362 | 1.20 | 1.11 |
| Ag5–O25 | 2.314 | 1 | 0.343 | 1.23 | 1.09 |
| Ag4–O6 | 2.332 | 1 | 0.329 | 1.21 | 1.12 |
| Ag7–O29 | 2.335 | 1 | 0.331 | 1.21 | 1.12 |
| Ag2–O1 | 2.341 | 1 | 0.322 | 1.22 | 1.12 |
| Ag2–O33 | 2.342 | 1 | 0.342 | 1.22 | 1.12 |
| Ag5–O8 | 2.353 | 1 | 0.323 | 1.22 | 1.13 |
| Ag8–O21 | 2.358 | 1 | 0.325 | 1.23 | 1.13 |
| Ag6–O28 | 2.362 | 1 | 0.314 | 1.23 | 1.13 |
| Ag1–O31 | 2.379 | 1 | 0.303 | 1.24 | 1.14 |
| Ag6–O6 | 2.391 | 1 | 0.295 | 1.24 | 1.15 |
| Ag5–O3 | 2.397 | 1 | 0.291 | 1.25 | 1.15 |
| Ag3–O8 | 2.419 | 1 | 0.269 | 1.26 | 1.16 |
| Ag7–O30 | 2.433 | 1 | 0.266 | 1.27 | 1.17 |
| Ag3–O34 | 2.438 | 1 | 0.286 | 1.27 | 1.17 |
| Ag8–O26 | 2.446 | 1 | 0.272 | 1.27 | 1.17 |
| Ag5–O4 | 2.599 | 1 | 0.195 | 1.35 | 1.25 |
| Ag5–O26 | 2.722 | 1 | 0.148 | 1.42 | 1.31 |
| Ag1–Ag4 | 2.728 | 1 | 0.247 | 1.36 | 1.36 |
| Ag2–Ag6 | 2.765 | 1 | 0.228 | 1.38 | 1.38 |
| Ag3–Ag7 | 2.821 | 1 | 0.203 | 1.41 | 1.41 |
| Zn3–Ag8 | 2.679 | 1 | 0.215 | 1.23 | 1.45 |
| Zn5–Ag2 | 2.894 | 1 | 0.149 | 1.36 | 1.53 |
| Zn6–Ag3 | 2.935 | 1 | 0.132 | 1.38 | 1.56 |
| Zn7–Ag3 | 2.948 | 1 | 0.130 | 1.39 | 1.56 |
| Zn2–Ag8 | 2.980 | 1 | 0.117 | 1.43 | 1.55 |
| Zn1–Ag5 | 3.032 | 1 | 0.108 | 1.43 | 1.61 |
| Zn1–Zn11 | 2.864 | 1 | 0.138 | 1.46 | 1.40 |

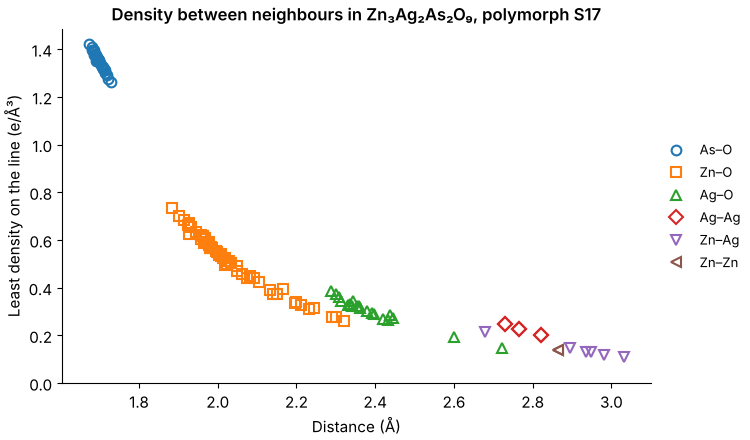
The least electron density on the straight line between each pair of neighbours, against their distance.

This is the density in e/Å³ along the densest contact of each pair of elements, against the share of the way from the first atom to the second.

| Share | As–O, 1.67 Å | Zn–O, 1.88 Å | Ag–O, 2.29 Å | Ag–Ag, 2.73 Å | Zn–Ag, 2.68 Å | Zn–Zn, 2.86 Å |
| --- | --- | --- | --- | --- | --- | --- |
| 0.15 | 74.4 | 46.9 | 21.6 | 16.2 | 18.5 | 14.6 |
| 0.20 | 35.5 | 23.4 | 13.8 | 8.73 | 5.74 | 4.12 |
| 0.25 | 14.6 | 10.2 | 7.58 | 3.84 | 1.94 | 1.33 |
| 0.30 | 6.06 | 4.38 | 3.68 | 1.67 | 0.8 | 0.542 |
| 0.35 | 2.9 | 2.04 | 1.76 | 0.784 | 0.412 | 0.288 |
| 0.40 | 1.79 | 1.12 | 0.898 | 0.423 | 0.264 | 0.189 |
| 0.45 | 1.46 | 0.795 | 0.525 | 0.282 | 0.216 | 0.15 |
| 0.50 | 1.44 | 0.739 | 0.396 | 0.247 | 0.23 | 0.138 |
| 0.55 | 1.6 | 0.852 | 0.407 | 0.29 | 0.304 | 0.145 |
| 0.60 | 1.93 | 1.13 | 0.529 | 0.439 | 0.484 | 0.18 |
| 0.65 | 2.4 | 1.6 | 0.798 | 0.805 | 0.897 | 0.277 |
| 0.70 | 3.09 | 2.34 | 1.31 | 1.68 | 1.86 | 0.535 |
| 0.75 | 4.03 | 3.43 | 2.18 | 3.83 | 4.14 | 1.33 |
| 0.80 | 5.16 | 4.91 | 3.62 | 8.66 | 9.1 | 4.14 |
| 0.85 | 7.04 | 6.78 | 5.65 | 16.1 | 16.4 | 14.6 |

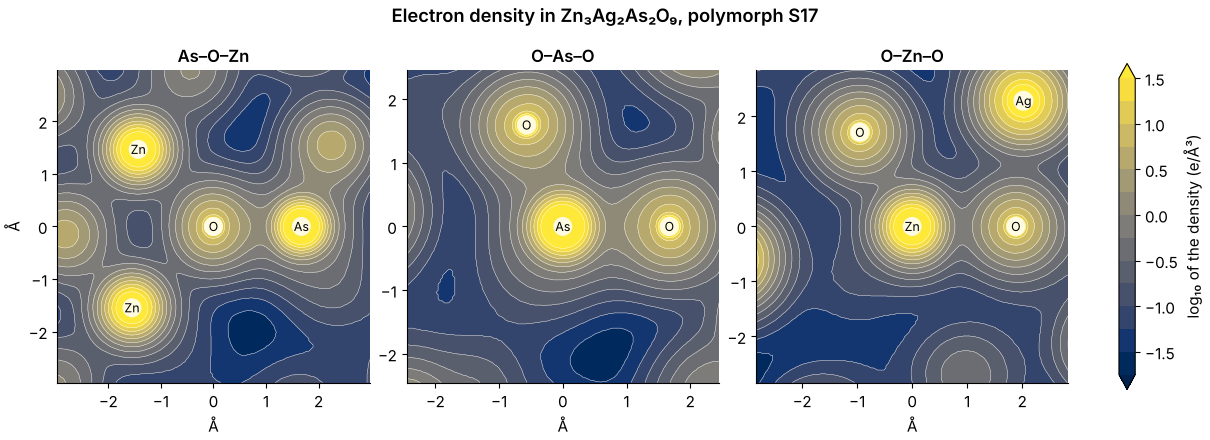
The density of all electrons in planes through As–O–Zn, O–As–O and O–Zn–O, with contours a quarter of a decade apart. Atoms within 0.35 Å of a plane are labelled.

The electron localisation function, ELF, is near 1 where electrons pair, 0.5 in a uniform gas, and near 0 between closed shells. It was found from the smooth valence orbitals on a grid of 48×60×64 points, so it is only qualitative near a nucleus, and means nothing inside the cores. These are its values along the same lines.

| Share | As–O | Zn–O | Ag–O | Ag–Ag | Zn–Ag | Zn–Zn |
| --- | --- | --- | --- | --- | --- | --- |
| 0.25 | 0.44 | 0.03 | 0.62 | 0.56 | 0.16 | 0.14 |
| 0.30 | 0.54 | 0.07 | 0.55 | 0.44 | 0.21 | 0.15 |
| 0.35 | 0.64 | 0.13 | 0.42 | 0.30 | 0.18 | 0.10 |
| 0.40 | 0.71 | 0.17 | 0.24 | 0.19 | 0.14 | 0.08 |
| 0.45 | 0.74 | 0.20 | 0.12 | 0.12 | 0.13 | 0.07 |
| 0.50 | 0.75 | 0.27 | 0.10 | 0.11 | 0.15 | 0.07 |
| 0.55 | 0.77 | 0.47 | 0.17 | 0.15 | 0.21 | 0.07 |
| 0.60 | 0.78 | 0.70 | 0.42 | 0.23 | 0.28 | 0.07 |
| 0.65 | 0.78 | 0.81 | 0.70 | 0.33 | 0.37 | 0.10 |
| 0.70 | 0.74 | 0.83 | 0.82 | 0.45 | 0.47 | 0.14 |
| 0.75 | 0.67 | 0.81 | 0.84 | 0.56 | 0.57 | 0.13 |

| Pair | Mean ELF where the density is least |
| --- | --- |
| As–O | 0.74 |
| Zn–O | 0.17 |
| Ag–O | 0.09 |
| Ag–Ag | 0.10 |
| Zn–Ag | 0.09 |
| Zn–Zn | 0.07 |

Its maxima above 0.6 that lie over 0.45 Å from every nucleus mark bonding pairs, lone pairs, or the closed outer shell of an anion or a cation. One this close to a heavy atom can lie inside its core. In a void with almost no density the function is unreliable. Those over 0.5 Å beyond the nearest atom's covalent radius aren't listed. This is the highest beside each site.

| Nearest site | ELF | Fractional position | Distance (Å) | Next nearest | Its distance (Å) |
| --- | --- | --- | --- | --- | --- |
| O14 | 0.89 | 0.875 0.867 0.594 | 0.59 | As5 | 2.00 |
| O15 | 0.88 | 0.375 0.133 0.391 | 0.62 | As4 | 1.99 |
| O26 | 0.88 | 0.458 0.833 0.906 | 0.60 | As3 | 1.97 |
| O12 | 0.88 | 0.062 0.650 0.094 | 0.59 | As7 | 1.97 |
| O11 | 0.88 | 0.062 0.650 0.391 | 0.61 | As8 | 2.04 |
| O28 | 0.88 | 0.000 0.983 0.328 | 0.60 | As5 | 1.95 |
| O7 | 0.88 | 0.729 0.100 0.562 | 0.60 | As5 | 1.93 |
| O24 | 0.88 | 0.875 0.350 0.359 | 0.61 | Zn5 | 1.91 |
| O8 | 0.88 | 0.833 0.017 0.781 | 0.61 | As6 | 1.95 |
| O5 | 0.88 | 0.229 0.883 0.422 | 0.58 | As4 | 2.02 |
| O16 | 0.88 | 0.542 0.117 0.953 | 0.59 | As3 | 1.90 |
| O6 | 0.88 | 0.333 0.000 0.203 | 0.57 | As3 | 1.91 |
| O27 | 0.88 | 0.958 0.133 0.109 | 0.61 | Ag6 | 1.96 |
| O23 | 0.88 | 0.917 0.367 0.156 | 0.64 | As7 | 1.98 |
| O9 | 0.88 | 0.646 0.367 0.875 | 0.60 | As2 | 1.96 |
| O2 | 0.88 | 0.292 0.383 0.078 | 0.62 | As7 | 1.96 |
| O10 | 0.88 | 0.583 0.350 0.594 | 0.58 | As1 | 2.00 |
| O17 | 0.88 | 0.312 0.567 0.562 | 0.58 | As1 | 1.92 |
| O1 | 0.87 | 0.167 0.317 0.406 | 0.60 | As8 | 1.89 |
| O20 | 0.87 | 0.583 0.883 0.344 | 0.57 | As4 | 1.92 |
| O32 | 0.87 | 0.625 0.567 0.375 | 0.59 | Zn12 | 1.84 |
| O18 | 0.87 | 0.417 0.617 0.859 | 0.59 | As2 | 1.87 |
| O25 | 0.87 | 0.562 0.000 0.641 | 0.60 | As4 | 1.90 |
| O13 | 0.87 | 0.021 0.867 0.031 | 0.58 | As6 | 1.91 |
| O4 | 0.87 | 0.708 0.667 0.891 | 0.55 | As2 | 1.93 |
| O31 | 0.87 | 0.500 0.500 0.141 | 0.60 | As2 | 1.91 |
| O3 | 0.87 | 0.750 0.650 0.625 | 0.60 | As1 | 1.93 |
| O19 | 0.87 | 0.604 0.867 0.141 | 0.61 | As3 | 1.90 |
| O33 | 0.87 | 0.562 0.200 0.234 | 0.60 | Ag2 | 2.08 |
| O30 | 0.87 | 0.021 0.383 0.859 | 0.59 | Ag7 | 1.90 |
| O29 | 0.87 | 0.000 0.383 0.641 | 0.57 | Ag7 | 1.80 |
| O21 | 0.87 | 0.188 0.083 0.562 | 0.59 | Zn7 | 1.88 |
| O22 | 0.87 | 0.188 0.083 0.938 | 0.58 | Zn6 | 1.90 |
| O34 | 0.86 | 0.396 0.317 0.734 | 0.60 | Ag3 | 2.00 |
| O35 | 0.86 | 0.917 0.717 0.250 | 0.59 | Ag4 | 1.78 |
| O36 | 0.85 | 0.167 0.650 0.750 | 0.57 | Zn11 | 1.64 |
| Ag8 | 0.63 | 0.208 0.983 0.703 | 0.52 | O21 | 1.84 |
| Ag3 | 0.63 | 0.583 0.150 0.703 | 0.51 | O25 | 2.06 |
| Ag7 | 0.63 | 0.979 0.283 0.719 | 0.52 | O29 | 1.83 |
| Ag1 | 0.63 | 0.479 0.700 0.281 | 0.54 | O32 | 1.89 |
| Ag5 | 0.63 | 0.646 0.867 0.734 | 0.56 | O25 | 1.78 |
| Ag2 | 0.63 | 0.417 0.417 0.234 | 0.55 | O31 | 1.97 |
| Ag4 | 0.63 | 0.125 0.850 0.219 | 0.53 | O6 | 1.89 |
| Ag6 | 0.63 | 0.167 0.200 0.188 | 0.53 | O2 | 2.01 |

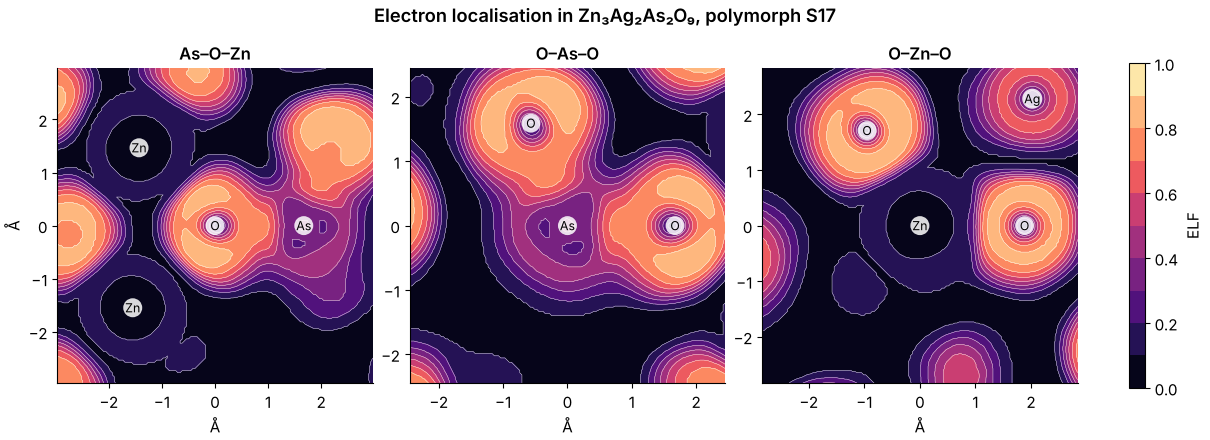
The electron localisation function of the valence electrons in planes through As–O–Zn, O–As–O and O–Zn–O. Atoms within 0.35 Å of a plane are labelled, and values inside their cores mean nothing. Any specks or ragged edges where the density is low are numerical noise.

VASP averages an electron's electrostatic energy in the smooth density over a small sphere round each nucleus. Between atoms of one element, a lower energy tends to bind the core electrons more tightly. It isn't a core level, which also feels exchange and correlation, and the true shape of the atom's own shells inside its sphere. So calculated core levels can split by more or less. These are VASP's values in eV, with the atoms in order of atomic number.

```
 average (electrostatic) potential at core
       1-120.5882       2-120.6835       3-120.5205       4-120.9392       5-120.3541
       6-120.2065       7-120.3212       8-120.2133       9-120.5318      10-120.5399
      11-120.4509      12-120.3673      13-120.7128      14-120.5691      15-120.2554
      16-120.5092      17-120.3837      18-120.4005      19-120.7300      20-120.5398
      21-120.3625      22-120.4243      23-120.5291      24-120.5724      25-120.1473
      26-120.5375      27-120.5489      28-120.5610      29-120.4353      30-120.6118
      31-120.7739      32-120.6602      33-119.3382      34-119.3159      35-119.4103
      36-119.6073      37 -68.9200      38 -68.6738      39 -68.8148      40 -68.6462
      41 -68.5684      42 -68.6800      43 -68.5977      44 -68.8246      45 -68.8323
      46 -68.7975      47 -68.4246      48 -68.8070      49 -39.5233      50 -39.6516
      51 -39.4285      52 -39.3050      53 -39.4367      54 -39.4060      55 -39.5159
      56 -39.4853      57 -94.0166      58 -94.1183      59 -93.7585      60 -93.7282
      61 -93.4967      62 -93.6316      63 -93.6942      64 -93.9995
```

| Site | Energy at the core (eV) | Below the element's mean (eV) | Madelung potential of the Bader charges (V) | Of the nominal charges (V) |
| --- | --- | --- | --- | --- |
| Zn1 | -68.920 | +0.20 | -16.24 | -25.12 |
| Zn2 | -68.674 | -0.04 | -16.21 | -25.07 |
| Zn3 | -68.815 | +0.10 | -15.95 | -24.86 |
| Zn4 | -68.646 | -0.07 | -16.42 | -25.38 |
| Zn5 | -68.568 | -0.15 | -16.42 | -25.62 |
| Zn6 | -68.680 | -0.04 | -16.38 | -25.50 |
| Zn7 | -68.598 | -0.12 | -16.51 | -25.72 |
| Zn8 | -68.825 | +0.11 | -15.76 | -24.53 |
| Zn9 | -68.832 | +0.12 | -16.05 | -24.76 |
| Zn10 | -68.797 | +0.08 | -15.98 | -24.85 |
| Zn11 | -68.425 | -0.29 | -16.13 | -25.08 |
| Zn12 | -68.807 | +0.09 | -15.93 | -24.61 |
| Ag1 | -94.017 | +0.21 | -7.47 | -11.50 |
| Ag2 | -94.118 | +0.31 | -7.96 | -12.84 |
| Ag3 | -93.758 | -0.05 | -9.01 | -14.46 |
| Ag4 | -93.728 | -0.08 | -9.25 | -14.63 |
| Ag5 | -93.497 | -0.31 | -9.17 | -13.87 |
| Ag6 | -93.632 | -0.17 | -8.81 | -13.39 |
| Ag7 | -93.694 | -0.11 | -7.99 | -12.26 |
| Ag8 | -93.999 | +0.19 | -7.46 | -11.97 |
| As1 | -39.523 | +0.05 | -30.83 | -52.60 |
| As2 | -39.652 | +0.18 | -30.01 | -51.95 |
| As3 | -39.428 | -0.04 | -30.64 | -53.14 |
| As4 | -39.305 | -0.16 | -30.82 | -53.52 |
| As5 | -39.437 | -0.03 | -30.50 | -52.95 |
| As6 | -39.406 | -0.06 | -30.60 | -52.92 |
| As7 | -39.516 | +0.05 | -30.25 | -52.20 |
| As8 | -39.485 | +0.02 | -30.50 | -52.45 |
| O1 | -120.588 | +0.21 | +16.04 | +27.27 |
| O2 | -120.683 | +0.30 | +16.31 | +27.71 |
| O3 | -120.520 | +0.14 | +16.79 | +27.98 |
| O4 | -120.939 | +0.56 | +17.14 | +28.68 |
| O5 | -120.354 | -0.03 | +15.56 | +26.57 |
| O6 | -120.207 | -0.17 | +14.76 | +25.67 |
| O7 | -120.321 | -0.06 | +15.99 | +27.10 |
| O8 | -120.213 | -0.17 | +14.65 | +25.39 |
| O9 | -120.532 | +0.15 | +16.16 | +27.18 |
| O10 | -120.540 | +0.16 | +16.36 | +27.13 |
| O11 | -120.451 | +0.07 | +16.24 | +26.94 |
| O12 | -120.367 | -0.01 | +16.18 | +27.24 |
| O13 | -120.713 | +0.33 | +16.80 | +27.69 |
| O14 | -120.569 | +0.19 | +15.98 | +26.76 |
| O15 | -120.255 | -0.12 | +15.54 | +25.83 |
| O16 | -120.509 | +0.13 | +15.99 | +26.52 |
| O17 | -120.384 | 0.00 | +17.09 | +28.38 |
| O18 | -120.400 | +0.02 | +17.05 | +28.51 |
| O19 | -120.730 | +0.35 | +17.21 | +28.41 |
| O20 | -120.540 | +0.16 | +16.77 | +27.90 |
| O21 | -120.362 | -0.02 | +16.25 | +27.50 |
| O22 | -120.424 | +0.05 | +16.62 | +27.90 |
| O23 | -120.529 | +0.15 | +17.23 | +28.69 |
| O24 | -120.572 | +0.19 | +17.20 | +28.64 |
| O25 | -120.147 | -0.23 | +14.54 | +24.97 |
| O26 | -120.537 | +0.16 | +15.96 | +27.06 |
| O27 | -120.549 | +0.17 | +16.15 | +26.98 |
| O28 | -120.561 | +0.18 | +15.60 | +26.08 |
| O29 | -120.435 | +0.06 | +16.40 | +27.14 |
| O30 | -120.612 | +0.23 | +16.77 | +27.64 |
| O31 | -120.774 | +0.39 | +16.23 | +27.34 |
| O32 | -120.660 | +0.28 | +16.56 | +27.61 |
| O33 | -119.338 | -1.04 | +13.30 | +20.17 |
| O34 | -119.316 | -1.06 | +13.55 | +20.46 |
| O35 | -119.410 | -0.97 | +13.46 | +20.40 |
| O36 | -119.607 | -0.77 | +14.01 | +20.96 |

The Madelung potentials are Ewald sums over point charges at the other nuclei. A higher one binds electrons more tightly, but it leaves out the atom's own charge and the shapes of its neighbours, so it need not follow small shifts. Their energy, E = ½ Σ qV, is -13.23 eV per atom with the Bader charges and -36.91 with the nominal ones.

## Thermal expansion and heat capacity of polymorph S17

The phonons here are calculated in the learned interatomic potential that was used for the structure search.

A harmonic crystal doesn't expand. A real one does because its frequencies change with strain, so that straining it can lower the phonons' free energy at the cost of some elastic energy. Two routes are taken. The first expands to first order about the static structure, which gives every direction. The second finds the least of the free energy over several volumes, which also gives the bulk modulus against temperature, but it keeps the static shape of the cell at each volume. Neither includes the change of frequency that the phonons' own amplitudes bring.

### Polymorph S17

The structure (P1, 64 atoms) was taken from DFT and relaxed again in the learned potential, since phonons need a structure at rest in the forces that are used. Its volume went from 12.516 to 12.585 Å³ per atom, a change of 0.5%, and the furthest that an atom moved within the cell was 0.107 Å. The conventional cell is then a = 7.837, b = 9.824 and c = 10.466 Å, with α = 90.8°, β = 91.1° and γ = 90.6°.

The force constants come from moving each of the 64 atoms of the primitive cell by ±0.02 Å along three axes, in a supercell of 3136 atoms whose shortest repeat is 36.8 Å. On a mesh of 8×6×6 wave vectors, which avoids Γ, the frequencies reach 27.81 THz and average 10.36 THz. The lowest is 0.17 THz, so none is imaginary.

The mesh's modes are spread as follows, per atom of the crystal. Each mode is divided among the elements by their shares of its kinetic energy.

| Frequency (THz) | All | O | Zn | As | Ag |
| --- | --- | --- | --- | --- | --- |
| 0.00 to 0.93 | 0.0420 | 0.0039 | 0.0048 | 0.0035 | 0.0298 |
| 0.93 to 1.85 | 0.1919 | 0.0219 | 0.0272 | 0.0164 | 0.1265 |
| 1.85 to 2.78 | 0.2448 | 0.0389 | 0.0774 | 0.0260 | 0.1025 |
| 2.78 to 3.71 | 0.2363 | 0.0524 | 0.0906 | 0.0348 | 0.0585 |
| 3.71 to 4.64 | 0.2331 | 0.0714 | 0.0939 | 0.0391 | 0.0286 |
| 4.64 to 5.56 | 0.1975 | 0.0858 | 0.0679 | 0.0296 | 0.0141 |
| 5.56 to 6.49 | 0.1556 | 0.0736 | 0.0507 | 0.0250 | 0.0063 |
| 6.49 to 7.42 | 0.1237 | 0.0588 | 0.0410 | 0.0208 | 0.0031 |
| 7.42 to 8.34 | 0.1411 | 0.0749 | 0.0401 | 0.0239 | 0.0022 |
| 8.34 to 9.27 | 0.0900 | 0.0635 | 0.0153 | 0.0105 | 0.0007 |
| 9.27 to 10.20 | 0.1183 | 0.0927 | 0.0109 | 0.0139 | 0.0007 |
| 10.20 to 11.13 | 0.1008 | 0.0808 | 0.0079 | 0.0115 | 0.0007 |
| 11.13 to 12.05 | 0.0869 | 0.0704 | 0.0043 | 0.0119 | 0.0003 |
| 12.05 to 12.98 | 0.0726 | 0.0606 | 0.0027 | 0.0090 | 0.0003 |
| 12.98 to 13.91 | 0.1452 | 0.1248 | 0.0073 | 0.0129 | 0.0002 |
| 13.91 to 14.83 | 0.1098 | 0.0960 | 0.0064 | 0.0072 | 0.0002 |
| 14.83 to 15.76 | 0.0867 | 0.0755 | 0.0054 | 0.0057 | 0.0001 |
| 15.76 to 16.69 | 0.0613 | 0.0545 | 0.0033 | 0.0034 | 0.0001 |
| 16.69 to 17.62 | 0.0156 | 0.0146 | 0.0009 | 0.0001 | 0.0000 |
| 18.54 to 19.47 | 0.0313 | 0.0288 | 0.0023 | 0.0002 | 0.0000 |
| 19.47 to 20.40 | 0.0156 | 0.0143 | 0.0012 | 0.0001 | 0.0000 |
| 22.25 to 23.18 | 0.0156 | 0.0128 | 0.0000 | 0.0028 | 0.0000 |
| 23.18 to 24.10 | 0.0673 | 0.0563 | 0.0001 | 0.0109 | 0.0000 |
| 24.10 to 25.03 | 0.1209 | 0.1026 | 0.0002 | 0.0180 | 0.0000 |
| 25.03 to 25.96 | 0.1451 | 0.1283 | 0.0003 | 0.0165 | 0.0000 |
| 25.96 to 26.89 | 0.1109 | 0.0957 | 0.0002 | 0.0150 | 0.0000 |
| 26.89 to 27.81 | 0.0403 | 0.0338 | 0.0001 | 0.0063 | 0.0000 |

#### Heat capacity and entropy

With x = hν/kT, a mode adds k·x²eˣ/(eˣ − 1)² to the heat capacity, k[x/(eˣ − 1) − ln(1 − e⁻ˣ)] to the entropy, and hν/2 + kT ln(1 − e⁻ˣ) to the free energy. These are averaged over the mesh, and given per atom. The mean square frequency is 171.09 THz², which corresponds to a Debye temperature of (h/k)·√(5⟨ν²⟩/3) = 810 K.

| T (K) | Free energy (meV) | Energy (meV) | Entropy (k) | Cv (k) | Cv (J/(g K)) |
| --- | --- | --- | --- | --- | --- |
| 0 | 64.30 | 64.30 | 0.0000 | 0.0000 | 0.0000 |
| 30 | 64.18 | 64.57 | 0.1534 | 0.3073 | 0.0579 |
| 40 | 64.00 | 64.91 | 0.2638 | 0.4672 | 0.0881 |
| 50 | 63.72 | 65.38 | 0.3846 | 0.6192 | 0.1167 |
| 75 | 62.55 | 67.08 | 0.7004 | 0.9490 | 0.1789 |
| 100 | 60.71 | 69.42 | 1.0114 | 1.2170 | 0.2294 |
| 125 | 58.21 | 72.29 | 1.3076 | 1.4392 | 0.2713 |
| 150 | 55.08 | 75.60 | 1.5870 | 1.6260 | 0.3065 |
| 200 | 47.13 | 83.27 | 2.0974 | 1.9217 | 0.3622 |
| 250 | 37.09 | 92.05 | 2.5511 | 2.1431 | 0.4040 |
| 300 | 25.21 | 101.66 | 2.9574 | 2.3112 | 0.4357 |
| 350 | 11.66 | 111.91 | 3.3237 | 2.4397 | 0.4599 |
| 400 | −3.38 | 122.65 | 3.6563 | 2.5386 | 0.4785 |
| 450 | −19.80 | 133.76 | 3.9599 | 2.6153 | 0.4930 |
| 500 | −37.47 | 145.16 | 4.2387 | 2.6756 | 0.5044 |
| 600 | −76.19 | 168.61 | 4.7347 | 2.7619 | 0.5206 |
| 700 | −118.88 | 192.68 | 5.1650 | 2.8188 | 0.5314 |
| 800 | −165.06 | 217.14 | 5.5441 | 2.8580 | 0.5388 |
| 900 | −214.32 | 241.90 | 5.8824 | 2.8859 | 0.5440 |
| 1000 | −266.35 | 266.86 | 6.1876 | 2.9065 | 0.5479 |

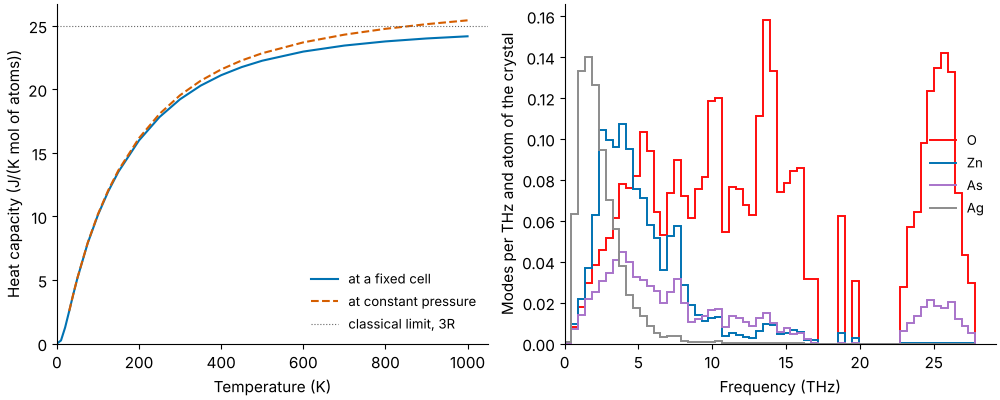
The lattice's heat capacity in S17 (left), and the density of the phonons from which it comes, divided among the elements by their shares of each mode's kinetic energy (right).

#### Stiffness

The cell was strained by ±0.6% in each of the six Voigt directions, with shears as engineering strains, and its atoms were relaxed each time. x, y and z are the Cartesian axes in which the conventional cell's unit vectors are a = (1.000, 0.000, 0.000), b = (−0.010, 1.000, 0.000), c = (−0.019, −0.014, 1.000). Stresses are in GPa, and positive in tension.

| Strain | xx | yy | zz | yz | xz | xy | Energy (meV/atom) | Largest shift (Å) |
| --- | --- | --- | --- | --- | --- | --- | --- | --- |
| +xx | 0.534 | 0.313 | 0.346 | −0.023 | 0.030 | −0.025 | 0.129 | 0.040 |
| −xx | −0.589 | −0.347 | −0.362 | 0.022 | −0.014 | 0.023 | 0.138 | 0.045 |
| +yy | 0.316 | 0.778 | 0.391 | −0.012 | 0.010 | 0.006 | 0.185 | 0.025 |
| −yy | −0.351 | −0.811 | −0.394 | 0.016 | −0.008 | −0.009 | 0.190 | 0.027 |
| +zz | 0.330 | 0.375 | 0.628 | −0.038 | 0.062 | −0.016 | 0.152 | 0.071 |
| −zz | −0.385 | −0.409 | −0.696 | 0.032 | −0.042 | 0.017 | 0.161 | 0.054 |
| +yz | −0.022 | −0.015 | −0.036 | 0.180 | −0.006 | −0.003 | 0.043 | 0.012 |
| −yz | 0.020 | 0.014 | 0.041 | −0.177 | 0.006 | 0.002 | 0.042 | 0.013 |
| +xz | 0.017 | 0.007 | 0.045 | −0.006 | 0.164 | 0.004 | 0.039 | 0.015 |
| −xz | −0.027 | −0.013 | −0.058 | 0.005 | −0.161 | −0.005 | 0.038 | 0.015 |
| +xy | −0.031 | −0.001 | −0.019 | −0.003 | 0.005 | 0.187 | 0.045 | 0.015 |
| −xy | 0.019 | −0.015 | 0.018 | 0.002 | −0.005 | −0.188 | 0.045 | 0.014 |

Each column of the stiffness is the difference between two such stresses over 0.012. So C₁₁ = (0.534 − (−0.589))/0.012 = 93.6 GPa. Making the matrix symmetric and giving it the relaxed structure's symmetry changes no entry by more than 0.3 GPa.

| C (GPa) | xx | yy | zz | yz | xz | xy |
| --- | --- | --- | --- | --- | --- | --- |
| xx | 93.6 | 55.3 | 59.3 | −3.6 | 3.6 | −4.1 |
| yy | 55.3 | 132.5 | 65.3 | −2.4 | 1.6 | 1.2 |
| zz | 59.3 | 65.3 | 110.3 | −6.1 | 8.6 | −2.9 |
| yz | −3.6 | −2.4 | −6.1 | 29.8 | −1.0 | −0.4 |
| xz | 3.6 | 1.6 | 8.6 | −1.0 | 27.1 | 0.8 |
| xy | −4.1 | 1.2 | −2.9 | −0.4 | 0.8 | 31.3 |

Its least eigenvalue is 25.4 GPa, so it resists every strain. Its inverse is the compliance S, and one over the sum of S's upper left nine entries is the static bulk modulus under even pressure, 73.7 GPa.

#### Grüneisen parameters

The force constants were calculated again in each of the twelve strained cells. A mode with eigenvector e and angular frequency ω then has γᵢ = −⟨e|∂D/∂εᵢ|e⟩/(2ω²) = −∂ln ω/∂εᵢ, where D is the dynamical matrix, and its volume parameter is the mean of γ along x, y and z. The optical modes at Γ are these. Modes within 0.005 THz share their mean. No separate long-range electric term is added to the phonons, so the splitting of longitudinal from transverse optical modes is missing at Γ and rough near it.

| Mode | THz | Mostly | γ xx | γ yy | γ zz | γ volume |
| --- | --- | --- | --- | --- | --- | --- |
| 4 | 0.80 | Ag 78% | −2.29 | 6.94 | −4.12 | 0.18 |
| 5 | 0.91 | Ag 84% | 6.04 | 5.38 | 21.58 | 11.00 |
| 6 | 1.02 | Ag 81% | 2.50 | 3.71 | 5.12 | 3.78 |
| 7 | 1.10 | Ag 87% | −0.57 | 3.48 | 6.48 | 3.13 |
| 8 | 1.25 | Ag 80% | 1.38 | 1.22 | −0.88 | 0.57 |
| 9 | 1.33 | Ag 74% | 3.29 | 2.00 | 1.19 | 2.16 |
| 10 | 1.44 | Ag 72% | 2.56 | 2.59 | 4.48 | 3.21 |
| 11 | 1.49 | Ag 70% | 2.65 | 4.14 | 0.72 | 2.50 |
| 12 | 1.52 | Ag 64% | 2.35 | 2.85 | 1.32 | 2.17 |
| 13 | 1.68 | Ag 74% | 2.60 | 2.78 | 2.75 | 2.71 |
| 14 | 1.74 | Ag 65% | 3.33 | 3.51 | 1.18 | 2.67 |
| 15 | 1.85 | Ag 57% | 2.65 | 1.47 | −0.69 | 1.14 |
| 16 | 1.90 | Ag 63% | 2.01 | 2.07 | 1.20 | 1.76 |
| 17 | 1.94 | Ag 59% | 2.88 | 2.02 | 3.13 | 2.68 |
| 18 | 1.95 | Ag 41% | 2.57 | 1.72 | 2.64 | 2.31 |
| 19 | 2.06 | Ag 53% | 3.55 | 2.68 | 2.46 | 2.90 |
| 20 | 2.09 | Ag 39% | 6.21 | 3.96 | 6.46 | 5.54 |
| 21 | 2.19 | Ag 39% | 3.13 | 2.44 | 2.38 | 2.65 |
| 22 | 2.26 | Ag 54% | 2.19 | 1.85 | 1.55 | 1.86 |
| 23 | 2.26 | Ag 43% | 3.04 | 2.87 | 2.26 | 2.72 |
| 24 | 2.39 | Zn 51% | 2.82 | 1.93 | −0.31 | 1.48 |
| 25 | 2.42 | Zn 37% | 2.32 | 2.11 | 1.27 | 1.90 |
| 26 | 2.51 | Zn 42% | 3.48 | 3.59 | −0.25 | 2.27 |
| 27 | 2.52 | Ag 52% | 1.77 | 1.22 | 0.32 | 1.10 |
| 28 | 2.59 | Zn 36% | 3.16 | 2.80 | 2.03 | 2.66 |
| 29 | 2.67 | Zn 42% | 3.44 | 2.99 | 1.39 | 2.61 |
| 30 | 2.71 | Ag 37% | 2.49 | 2.18 | 1.56 | 2.08 |
| 31 | 2.78 | Zn 50% | 3.16 | 1.99 | 0.14 | 1.76 |
| 32 | 2.79 | Ag 43% | 2.55 | 1.94 | 1.20 | 1.90 |
| 33 | 2.82 | Ag 46% | 2.39 | 1.90 | 1.00 | 1.76 |
| 34 | 2.93 | Zn 45% | 1.85 | 1.57 | 0.10 | 1.17 |
| 35 | 3.02 | Zn 52% | 2.58 | 2.19 | 0.31 | 1.69 |
| 36 | 3.06 | Zn 43% | 1.66 | 0.76 | 0.80 | 1.07 |
| 37 | 3.11 | Ag 42% | 3.17 | 2.70 | 0.90 | 2.26 |
| 38 | 3.19 | Zn 42% | 0.69 | 0.76 | −0.48 | 0.32 |
| 39 | 3.23 | Zn 43% | 2.17 | 0.90 | 1.17 | 1.41 |
| 40 | 3.34 | Zn 40% | 1.41 | 1.02 | 0.85 | 1.09 |
| 41 | 3.42 | Ag 37% | 1.26 | 1.37 | 0.47 | 1.03 |
| 42 | 3.47 | Ag 35% | 2.98 | 2.02 | 1.77 | 2.25 |
| 43 | 3.50 | Zn 40% | 1.84 | 1.41 | 0.57 | 1.27 |
| 44 | 3.52 | Zn 38% | 1.51 | 1.54 | 1.03 | 1.36 |
| 45 | 3.53 | Zn 42% | 2.05 | 1.03 | 1.34 | 1.48 |
| 46 | 3.64 | Zn 54% | 2.06 | 1.12 | 0.65 | 1.28 |
| 47 | 3.69 | Zn 46% | 1.83 | 1.27 | 0.18 | 1.09 |
| 48 | 3.77 | O 33% | 1.70 | 1.45 | 0.14 | 1.10 |
| 49 | 3.88 | Zn 41% | 1.57 | 1.06 | 0.44 | 1.02 |
| 50 | 3.93 | Zn 46% | 1.12 | 0.77 | 0.27 | 0.72 |
| 51 | 3.94 | Zn 45% | 1.22 | 1.14 | 1.21 | 1.19 |
| 52 | 4.01 | Zn 40% | 0.26 | 0.78 | 0.45 | 0.50 |
| 53 | 4.02 | O 28% | 1.46 | 0.94 | 0.17 | 0.86 |
| 54 | 4.18 | Zn 39% | 1.94 | 1.50 | 0.68 | 1.37 |
| 55 | 4.20 | Zn 40% | 1.50 | 0.54 | 1.05 | 1.03 |
| 56 | 4.31 | Zn 44% | 1.65 | 1.36 | 1.59 | 1.53 |
| 57 | 4.39 | Zn 36% | 1.25 | 1.07 | 0.27 | 0.87 |
| 58 | 4.44 | Zn 36% | 1.62 | 1.14 | 1.14 | 1.30 |
| 59 | 4.51 | Zn 47% | 1.70 | 1.01 | 1.15 | 1.29 |
| 60 | 4.56 | Zn 49% | 1.22 | 0.84 | 0.40 | 0.82 |
| 61 | 4.62 | Zn 39% | 0.65 | 0.77 | 0.36 | 0.60 |
| 62 | 4.70 | O 37% | 1.50 | 1.05 | 1.23 | 1.26 |
| 63 | 4.79 | Zn 35% | 1.55 | 1.43 | 1.20 | 1.39 |
| 64 | 4.83 | O 43% | 1.02 | 0.99 | 0.11 | 0.71 |
| 65 | 4.88 | O 51% | 1.27 | 0.67 | 1.59 | 1.18 |
| 66 | 4.94 | Zn 47% | 0.89 | 0.67 | 0.15 | 0.57 |
| 67 | 5.06 | O 41% | 1.73 | 1.36 | 0.31 | 1.13 |
| 68 | 5.16 | O 44% | 1.16 | 0.95 | 0.32 | 0.81 |
| 69 | 5.23 | O 50% | 1.24 | 0.49 | 0.88 | 0.87 |
| 70 | 5.29 | O 63% | 0.82 | 0.61 | 0.08 | 0.50 |
| 71 | 5.34 | O 50% | 1.03 | 1.30 | 0.16 | 0.83 |
| 72 | 5.39 | Zn 40% | 1.02 | 1.53 | 0.44 | 1.00 |
| 73 | 5.53 | O 53% | 1.12 | 0.93 | 0.13 | 0.73 |
| 74 | 5.60 | O 47% | 1.35 | 1.10 | 0.39 | 0.94 |
| 75 | 5.64 | Zn 44% | 1.46 | 1.12 | 1.06 | 1.21 |
| 76 | 5.72 | O 54% | 0.68 | 0.87 | 0.28 | 0.61 |
| 77 | 5.81 | O 46% | 1.05 | 0.82 | 0.95 | 0.94 |
| 78 | 5.83 | Zn 40% | 1.09 | 1.01 | 0.20 | 0.77 |
| 79 | 5.92 | O 43% | 1.50 | 1.13 | 1.03 | 1.22 |
| 80 | 6.10 | O 63% | 0.82 | 0.64 | 0.57 | 0.68 |
| 81 | 6.16 | O 47% | 1.45 | 0.74 | 1.27 | 1.15 |
| 82 | 6.21 | O 53% | 1.22 | 0.63 | 0.94 | 0.93 |
| 83 | 6.37 | Zn 43% | 0.93 | 0.71 | 0.86 | 0.84 |
| 84 | 6.40 | Zn 42% | 0.51 | 0.41 | 0.34 | 0.42 |
| 85 | 6.61 | O 53% | 1.29 | 0.71 | 1.34 | 1.11 |
| 86 | 6.74 | Zn 45% | 1.13 | 0.84 | 1.12 | 1.03 |
| 87 | 6.86 | O 51% | 1.00 | 0.65 | 0.63 | 0.76 |
| 88 | 7.00 | O 51% | 0.40 | 0.61 | 0.37 | 0.46 |
| 89 | 7.17 | O 43% | 0.73 | 1.05 | 1.66 | 1.15 |
| 90 | 7.19 | O 35% | 0.65 | 0.91 | 0.06 | 0.54 |
| 91 | 7.34 | O 45% | 0.98 | 0.86 | 0.75 | 0.86 |
| 92 | 7.40 | O 49% | 0.68 | 0.79 | 0.08 | 0.52 |
| 93 | 7.53 | O 57% | 0.75 | 0.72 | 0.55 | 0.67 |
| 94 | 7.57 | O 40% | 0.94 | 1.31 | 0.80 | 1.02 |
| 95 | 7.64 | O 54% | 0.67 | 1.08 | 0.43 | 0.73 |
| 96 | 7.69 | O 43% | 0.50 | 0.58 | 0.21 | 0.43 |
| 97 | 7.79 | O 52% | 0.69 | 1.06 | 0.26 | 0.67 |
| 98 | 7.94 | O 62% | 0.94 | 0.84 | 0.55 | 0.78 |
| 99 | 8.01 | O 60% | 1.19 | 1.00 | 0.83 | 1.01 |
| 100 | 8.29 | O 67% | 0.84 | 0.55 | 0.62 | 0.67 |
| 101 | 8.45 | O 64% | 0.95 | 0.71 | 0.48 | 0.71 |
| 102 | 8.54 | O 67% | 0.84 | 1.04 | 0.79 | 0.89 |
| 103 | 8.68 | O 68% | 0.23 | 0.48 | 0.64 | 0.45 |
| 104 | 9.01 | O 75% | 0.21 | 0.90 | 0.09 | 0.40 |
| 105 | 9.12 | O 70% | 0.84 | 0.60 | 0.36 | 0.60 |
| 106 | 9.18 | O 74% | 0.36 | 0.67 | 0.44 | 0.49 |
| 107 | 9.39 | O 78% | 0.48 | 0.89 | 0.30 | 0.56 |
| 108 | 9.50 | O 75% | 0.13 | 0.17 | 0.49 | 0.27 |
| 109 | 9.69 | O 79% | 0.62 | 0.70 | 0.77 | 0.70 |
| 110 | 9.75 | O 74% | 0.19 | 0.33 | 0.57 | 0.36 |
| 111 | 9.84 | O 77% | 0.27 | 0.45 | 0.63 | 0.45 |
| 112 | 10.00 | O 78% | 0.08 | −0.03 | 0.98 | 0.34 |
| 113 | 10.15 | O 81% | 0.51 | 0.75 | 0.26 | 0.51 |
| 114 | 10.20 | O 80% | 0.34 | 0.49 | 0.55 | 0.46 |
| 115 | 10.31 | O 79% | 0.20 | 0.17 | 0.95 | 0.44 |
| 116 | 10.37 | O 81% | 0.39 | 0.46 | 0.22 | 0.36 |
| 117 | 10.43 | O 88% | 0.17 | 0.48 | 0.48 | 0.38 |
| 118 | 10.53 | O 79% | 0.16 | 0.13 | 0.51 | 0.27 |
| 119 | 10.68 | O 79% | 0.27 | 0.64 | 1.08 | 0.66 |
| 120 | 11.03 | O 83% | 0.29 | −0.09 | 0.10 | 0.10 |
| 121 | 11.28 | O 82% | 0.78 | 0.78 | 0.94 | 0.83 |
| 122 | 11.40 | O 78% | 0.35 | 0.26 | 0.17 | 0.26 |
| 123 | 11.56 | O 77% | 0.22 | 0.26 | 0.19 | 0.22 |
| 124 | 11.79 | O 80% | 0.22 | 0.05 | 0.09 | 0.12 |
| 125 | 11.87 | O 82% | 0.49 | 0.10 | 0.44 | 0.35 |
| 126 | 11.89 | O 83% | 0.52 | 0.26 | 0.58 | 0.45 |
| 127 | 12.10 | O 84% | 0.40 | 0.14 | 0.09 | 0.21 |
| 128 | 12.32 | O 82% | 0.43 | 0.41 | 0.53 | 0.45 |
| 129 | 12.53 | O 84% | 0.47 | 0.27 | 0.57 | 0.44 |
| 130 | 12.71 | O 84% | 0.21 | 0.19 | 0.05 | 0.15 |
| 131 | 12.93 | O 86% | 0.27 | 0.53 | 0.65 | 0.48 |
| 132 | 12.98 | O 85% | 0.38 | 0.82 | 0.51 | 0.57 |
| 133 | 13.16 | O 86% | 0.28 | 0.55 | 0.70 | 0.51 |
| 134 | 13.30 | O 83% | 0.18 | 0.48 | 0.48 | 0.38 |
| 135 | 13.40 | O 87% | 0.20 | 0.28 | 0.41 | 0.30 |
| 136 | 13.49 | O 85% | 0.33 | 0.24 | 0.31 | 0.29 |
| 137 | 13.58 | O 86% | −0.03 | 0.24 | 0.21 | 0.14 |
| 138 | 13.64 | O 86% | 0.62 | 0.58 | 0.65 | 0.61 |
| 139 | 13.78 | O 88% | 0.38 | 0.49 | 0.63 | 0.50 |
| 140 | 13.88 | O 86% | 0.32 | 0.43 | 0.48 | 0.41 |
| 141 | 13.97 | O 86% | 0.34 | 0.42 | 0.51 | 0.42 |
| 142 | 14.02 | O 88% | 0.49 | 0.48 | 0.66 | 0.54 |
| 143 | 14.29 | O 88% | 0.55 | 0.72 | 1.08 | 0.78 |
| 144 | 14.32 | O 88% | 0.46 | 0.65 | 0.75 | 0.62 |
| 145 | 14.46 | O 86% | 0.42 | 0.57 | 0.73 | 0.57 |
| 146 | 14.72 | O 88% | 0.28 | 0.25 | 0.79 | 0.44 |
| 147 | 14.84 | O 84% | 0.55 | 0.59 | 1.07 | 0.74 |
| 148 | 14.92 | O 87% | 0.46 | 0.42 | 0.99 | 0.62 |
| 149 | 15.14 | O 85% | 0.25 | 0.46 | 0.40 | 0.37 |
| 150 | 15.31 | O 86% | 0.30 | 0.27 | 0.44 | 0.34 |
| 151 | 15.50 | O 88% | 0.65 | 0.54 | 0.71 | 0.63 |
| 152 | 15.66 | O 90% | 0.67 | 0.61 | 0.76 | 0.68 |
| 153 | 15.69 | O 87% | 0.73 | 0.24 | 0.81 | 0.60 |
| 154 | 15.82 | O 89% | 0.43 | 0.29 | 0.75 | 0.49 |
| 155 | 16.15 | O 90% | 0.42 | 0.51 | 0.81 | 0.58 |
| 156 | 16.54 | O 88% | 0.48 | 0.30 | 0.71 | 0.50 |
| 157 | 16.96 | O 94% | 0.47 | 0.23 | 0.87 | 0.52 |
| 158 | 18.61 | O 93% | 1.06 | 1.34 | 2.30 | 1.57 |
| 159 | 18.97 | O 91% | 0.94 | 1.01 | 1.63 | 1.19 |
| 160 | 19.68 | O 91% | 0.53 | 1.13 | 1.31 | 0.99 |
| 161 | 22.73 | O 82% | 0.26 | 0.42 | 0.00 | 0.22 |
| 162 | 23.33 | O 86% | 0.58 | 0.57 | 0.63 | 0.59 |
| 163 | 23.54 | O 84% | 0.46 | 0.70 | 0.68 | 0.61 |
| 164 | 23.76 | O 82% | 0.33 | 0.62 | 0.62 | 0.52 |
| 165 | 23.87 | O 82% | 0.41 | 0.59 | 0.50 | 0.50 |
| 166 | 24.06 | O 86% | 0.27 | 0.55 | 0.59 | 0.47 |
| 167 | 24.17 | O 85% | 0.47 | 0.71 | 0.56 | 0.58 |
| 168 | 24.33 | O 83% | 0.25 | 0.45 | 0.49 | 0.40 |
| 169 | 24.42 | O 84% | 0.33 | 0.53 | 0.42 | 0.43 |
| 170 | 24.57 | O 84% | 0.26 | 0.61 | 0.40 | 0.42 |
| 171 | 24.66 | O 85% | 0.41 | 0.66 | 0.39 | 0.49 |
| 172 | 24.73 | O 86% | 0.23 | 0.55 | 0.42 | 0.40 |
| 173 | 24.89 | O 85% | 0.27 | 0.52 | 0.53 | 0.44 |
| 174 | 25.02 | O 88% | 0.19 | 0.32 | 0.25 | 0.25 |
| 175 | 25.19 | O 85% | 0.16 | 0.36 | 0.31 | 0.28 |
| 176 | 25.25 | O 88% | 0.35 | 0.58 | 0.48 | 0.47 |
| 177 | 25.28 | O 87% | 0.39 | 0.58 | 0.51 | 0.49 |
| 178 | 25.38 | O 91% | 0.13 | 0.48 | 0.33 | 0.31 |
| 179 | 25.55 | O 93% | 0.26 | 0.48 | 0.27 | 0.34 |
| 180 | 25.62 | O 83% | 0.11 | 0.34 | 0.16 | 0.20 |
| 181 | 25.72 | O 90% | 0.42 | 0.74 | 0.20 | 0.45 |
| 182 | 25.81 | O 89% | 0.31 | 0.62 | 0.50 | 0.47 |
| 183 | 25.94 | O 87% | 0.28 | 0.50 | 0.36 | 0.38 |
| 184 | 26.04 | O 91% | 0.29 | 0.44 | 0.68 | 0.47 |
| 185 | 26.08 | O 86% | 0.45 | 0.59 | 0.53 | 0.52 |
| 186 | 26.15 | O 85% | 0.43 | 0.54 | 0.60 | 0.52 |
| 187 | 26.28 | O 88% | 0.63 | 0.85 | 0.84 | 0.77 |
| 188 | 26.46 | O 88% | 0.47 | 0.43 | 0.50 | 0.46 |
| 189 | 26.51 | O 86% | 0.35 | 0.58 | 0.42 | 0.45 |
| 190 | 26.89 | O 86% | 0.38 | 0.44 | 0.44 | 0.42 |
| 191 | 27.09 | O 82% | 0.30 | 0.50 | 0.32 | 0.37 |
| 192 | 27.43 | O 84% | 0.28 | 0.30 | 0.27 | 0.28 |

Over the whole mesh, with the branches numbered by frequency at each wave vector:

| Branch | Range (THz) | Mean γ | Its standard deviation | Heat capacity at 300 K (k) | Mostly |
| --- | --- | --- | --- | --- | --- |
| 1 | 0.17 to 0.82 | 5.26 | 3.06 | 0.999 | Ag 71% |
| 2 | 0.31 to 0.92 | 5.95 | 2.22 | 0.999 | Ag 71% |
| 3 | 0.59 to 1.00 | 3.33 | 1.62 | 0.998 | Ag 75% |
| 4 | 0.82 to 1.08 | 3.83 | 2.19 | 0.998 | Ag 77% |
| 5 | 0.91 to 1.19 | 2.33 | 1.90 | 0.997 | Ag 76% |
| 6 | 1.03 to 1.29 | 2.38 | 1.22 | 0.997 | Ag 70% |
| 7 | 1.10 to 1.37 | 2.48 | 1.08 | 0.997 | Ag 66% |
| 8 | 1.24 to 1.42 | 2.40 | 0.89 | 0.996 | Ag 65% |
| 9 | 1.32 to 1.51 | 1.98 | 0.71 | 0.996 | Ag 65% |
| 10 | 1.40 to 1.59 | 2.34 | 0.77 | 0.995 | Ag 64% |
| 11 | 1.47 to 1.65 | 2.30 | 0.65 | 0.995 | Ag 61% |
| 12 | 1.53 to 1.70 | 2.22 | 0.67 | 0.994 | Ag 62% |
| 13 | 1.60 to 1.78 | 2.29 | 0.58 | 0.994 | Ag 60% |
| 14 | 1.68 to 1.82 | 2.53 | 0.57 | 0.993 | Ag 61% |
| 15 | 1.76 to 1.90 | 2.23 | 0.59 | 0.993 | Ag 58% |
| 16 | 1.82 to 1.96 | 2.37 | 0.80 | 0.992 | Ag 54% |
| 17 | 1.87 to 2.00 | 2.52 | 0.67 | 0.992 | Ag 56% |
| 18 | 1.95 to 2.06 | 2.70 | 0.79 | 0.991 | Ag 55% |
| 19 | 2.01 to 2.12 | 2.64 | 0.68 | 0.991 | Ag 50% |
| 20 | 2.10 to 2.20 | 2.37 | 0.70 | 0.990 | Ag 45% |
| 21 | 2.16 to 2.26 | 2.39 | 0.81 | 0.990 | Ag 45% |
| 22 | 2.22 to 2.31 | 2.30 | 0.68 | 0.989 | Ag 46% |
| 23 | 2.26 to 2.37 | 2.13 | 0.47 | 0.989 | Ag 44% |
| 24 | 2.33 to 2.43 | 1.97 | 0.42 | 0.988 | Ag 41% |
| 25 | 2.37 to 2.48 | 1.95 | 0.41 | 0.988 | Zn 36% |
| 26 | 2.43 to 2.54 | 2.06 | 0.52 | 0.987 | Zn 37% |
| 27 | 2.49 to 2.60 | 2.11 | 0.51 | 0.986 | Zn 40% |
| 28 | 2.54 to 2.65 | 2.14 | 0.41 | 0.986 | Zn 41% |
| 29 | 2.60 to 2.72 | 2.14 | 0.37 | 0.985 | Zn 41% |
| 30 | 2.66 to 2.76 | 1.98 | 0.36 | 0.984 | Zn 42% |
| 31 | 2.72 to 2.85 | 1.76 | 0.37 | 0.984 | Zn 39% |
| 32 | 2.76 to 2.88 | 1.70 | 0.35 | 0.983 | Zn 41% |
| 33 | 2.83 to 2.96 | 1.54 | 0.40 | 0.982 | Zn 39% |
| 34 | 2.91 to 3.02 | 1.57 | 0.37 | 0.982 | Zn 38% |
| 35 | 2.96 to 3.07 | 1.56 | 0.40 | 0.981 | Zn 38% |
| 36 | 3.03 to 3.12 | 1.53 | 0.43 | 0.980 | Zn 37% |
| 37 | 3.08 to 3.20 | 1.46 | 0.40 | 0.979 | Zn 39% |
| 38 | 3.13 to 3.25 | 1.41 | 0.43 | 0.978 | Zn 39% |
| 39 | 3.17 to 3.34 | 1.36 | 0.47 | 0.978 | Zn 39% |
| 40 | 3.25 to 3.39 | 1.29 | 0.37 | 0.977 | Zn 38% |
| 41 | 3.30 to 3.45 | 1.17 | 0.33 | 0.976 | Zn 37% |
| 42 | 3.37 to 3.51 | 1.20 | 0.26 | 0.975 | Zn 35% |
| 43 | 3.45 to 3.55 | 1.18 | 0.29 | 0.974 | Zn 36% |
| 44 | 3.49 to 3.63 | 1.16 | 0.28 | 0.973 | Zn 38% |
| 45 | 3.55 to 3.68 | 1.21 | 0.38 | 0.972 | Zn 39% |
| 46 | 3.63 to 3.77 | 1.20 | 0.32 | 0.971 | Zn 40% |
| 47 | 3.70 to 3.82 | 1.15 | 0.28 | 0.970 | Zn 40% |
| 48 | 3.74 to 3.88 | 1.18 | 0.27 | 0.970 | Zn 39% |
| 49 | 3.80 to 3.94 | 1.18 | 0.29 | 0.969 | Zn 40% |
| 50 | 3.86 to 3.99 | 1.17 | 0.25 | 0.968 | Zn 38% |
| 51 | 3.90 to 4.05 | 1.12 | 0.21 | 0.967 | Zn 41% |
| 52 | 3.95 to 4.12 | 1.10 | 0.26 | 0.966 | Zn 41% |
| 53 | 4.02 to 4.18 | 1.03 | 0.22 | 0.965 | Zn 41% |
| 54 | 4.08 to 4.23 | 1.09 | 0.24 | 0.964 | Zn 41% |
| 55 | 4.14 to 4.28 | 1.09 | 0.23 | 0.963 | Zn 40% |
| 56 | 4.22 to 4.37 | 1.14 | 0.24 | 0.962 | Zn 40% |
| 57 | 4.28 to 4.44 | 1.17 | 0.26 | 0.960 | Zn 40% |
| 58 | 4.34 to 4.54 | 1.08 | 0.25 | 0.959 | Zn 40% |
| 59 | 4.41 to 4.57 | 1.07 | 0.26 | 0.958 | Zn 41% |
| 60 | 4.49 to 4.63 | 1.01 | 0.24 | 0.957 | Zn 42% |
| 61 | 4.55 to 4.72 | 0.99 | 0.18 | 0.956 | Zn 41% |
| 62 | 4.57 to 4.80 | 0.96 | 0.16 | 0.954 | Zn 39% |
| 63 | 4.70 to 4.88 | 0.96 | 0.18 | 0.953 | Zn 38% |
| 64 | 4.76 to 4.94 | 0.91 | 0.16 | 0.951 | O 39% |
| 65 | 4.83 to 5.04 | 0.91 | 0.18 | 0.950 | O 41% |
| 66 | 4.91 to 5.11 | 0.91 | 0.16 | 0.948 | O 40% |
| 67 | 4.99 to 5.16 | 0.88 | 0.16 | 0.947 | O 44% |
| 68 | 5.08 to 5.24 | 0.91 | 0.16 | 0.945 | O 46% |
| 69 | 5.15 to 5.30 | 0.88 | 0.21 | 0.944 | O 48% |
| 70 | 5.24 to 5.37 | 0.85 | 0.16 | 0.942 | O 46% |
| 71 | 5.31 to 5.42 | 0.89 | 0.13 | 0.941 | O 47% |
| 72 | 5.38 to 5.49 | 0.92 | 0.14 | 0.939 | O 46% |
| 73 | 5.44 to 5.62 | 0.95 | 0.14 | 0.938 | O 50% |
| 74 | 5.50 to 5.65 | 0.91 | 0.14 | 0.936 | O 51% |
| 75 | 5.58 to 5.74 | 0.83 | 0.14 | 0.935 | O 53% |
| 76 | 5.65 to 5.86 | 0.81 | 0.19 | 0.933 | O 53% |
| 77 | 5.70 to 5.91 | 0.84 | 0.14 | 0.931 | O 50% |
| 78 | 5.80 to 6.00 | 0.79 | 0.16 | 0.929 | O 47% |
| 79 | 5.86 to 6.10 | 0.85 | 0.16 | 0.927 | O 46% |
| 80 | 5.98 to 6.26 | 0.87 | 0.14 | 0.924 | O 45% |
| 81 | 6.09 to 6.33 | 0.82 | 0.11 | 0.922 | O 43% |
| 82 | 6.22 to 6.42 | 0.79 | 0.15 | 0.919 | O 42% |
| 83 | 6.33 to 6.50 | 0.83 | 0.14 | 0.917 | O 45% |
| 84 | 6.41 to 6.59 | 1.06 | 0.21 | 0.914 | O 44% |
| 85 | 6.56 to 6.71 | 1.12 | 0.14 | 0.911 | O 47% |
| 86 | 6.73 to 6.90 | 1.00 | 0.15 | 0.907 | O 50% |
| 87 | 6.85 to 7.04 | 0.79 | 0.15 | 0.903 | O 47% |
| 88 | 6.98 to 7.11 | 0.75 | 0.18 | 0.901 | O 48% |
| 89 | 7.07 to 7.21 | 0.79 | 0.17 | 0.898 | O 50% |
| 90 | 7.18 to 7.33 | 0.78 | 0.16 | 0.895 | O 46% |
| 91 | 7.27 to 7.45 | 0.80 | 0.14 | 0.892 | O 46% |
| 92 | 7.36 to 7.50 | 0.77 | 0.09 | 0.890 | O 48% |
| 93 | 7.46 to 7.61 | 0.73 | 0.13 | 0.887 | O 48% |
| 94 | 7.56 to 7.70 | 0.71 | 0.10 | 0.885 | O 48% |
| 95 | 7.63 to 7.76 | 0.69 | 0.11 | 0.883 | O 50% |
| 96 | 7.71 to 7.87 | 0.73 | 0.12 | 0.880 | O 50% |
| 97 | 7.78 to 7.95 | 0.70 | 0.10 | 0.878 | O 53% |
| 98 | 7.90 to 8.05 | 0.74 | 0.08 | 0.875 | O 59% |
| 99 | 8.00 to 8.16 | 0.75 | 0.11 | 0.872 | O 58% |
| 100 | 8.13 to 8.36 | 0.73 | 0.05 | 0.867 | O 61% |
| 101 | 8.24 to 8.52 | 0.70 | 0.08 | 0.862 | O 67% |
| 102 | 8.47 to 8.67 | 0.71 | 0.10 | 0.857 | O 67% |
| 103 | 8.66 to 8.84 | 0.52 | 0.07 | 0.852 | O 67% |
| 104 | 8.79 to 9.00 | 0.55 | 0.10 | 0.847 | O 71% |
| 105 | 8.96 to 9.14 | 0.57 | 0.13 | 0.842 | O 75% |
| 106 | 9.15 to 9.27 | 0.47 | 0.07 | 0.837 | O 75% |
| 107 | 9.36 to 9.53 | 0.40 | 0.09 | 0.830 | O 75% |
| 108 | 9.51 to 9.63 | 0.38 | 0.08 | 0.826 | O 76% |
| 109 | 9.61 to 9.69 | 0.51 | 0.10 | 0.823 | O 78% |
| 110 | 9.68 to 9.85 | 0.46 | 0.10 | 0.819 | O 77% |
| 111 | 9.82 to 9.94 | 0.41 | 0.13 | 0.816 | O 81% |
| 112 | 9.88 to 10.03 | 0.42 | 0.11 | 0.813 | O 81% |
| 113 | 10.00 to 10.17 | 0.49 | 0.07 | 0.809 | O 82% |
| 114 | 10.09 to 10.28 | 0.39 | 0.08 | 0.805 | O 79% |
| 115 | 10.21 to 10.34 | 0.35 | 0.08 | 0.802 | O 79% |
| 116 | 10.31 to 10.42 | 0.45 | 0.12 | 0.799 | O 80% |
| 117 | 10.38 to 10.52 | 0.41 | 0.07 | 0.796 | O 79% |
| 118 | 10.46 to 10.62 | 0.34 | 0.10 | 0.793 | O 79% |
| 119 | 10.66 to 10.91 | 0.53 | 0.18 | 0.786 | O 81% |
| 120 | 10.84 to 11.09 | 0.33 | 0.25 | 0.778 | O 83% |
| 121 | 11.17 to 11.29 | 0.79 | 0.07 | 0.769 | O 81% |
| 122 | 11.34 to 11.46 | 0.28 | 0.06 | 0.764 | O 80% |
| 123 | 11.48 to 11.63 | −0.02 | 0.13 | 0.758 | O 80% |
| 124 | 11.64 to 11.81 | 0.28 | 0.09 | 0.752 | O 81% |
| 125 | 11.80 to 11.97 | 0.34 | 0.06 | 0.746 | O 82% |
| 126 | 11.95 to 12.10 | 0.36 | 0.07 | 0.741 | O 83% |
| 127 | 12.09 to 12.34 | 0.36 | 0.05 | 0.734 | O 81% |
| 128 | 12.30 to 12.51 | 0.30 | 0.05 | 0.728 | O 84% |
| 129 | 12.53 to 12.72 | 0.38 | 0.07 | 0.720 | O 85% |
| 130 | 12.74 to 13.01 | 0.24 | 0.13 | 0.710 | O 84% |
| 131 | 12.92 to 13.07 | 0.44 | 0.10 | 0.706 | O 85% |
| 132 | 13.00 to 13.25 | 0.42 | 0.07 | 0.701 | O 86% |
| 133 | 13.11 to 13.38 | 0.42 | 0.07 | 0.697 | O 86% |
| 134 | 13.24 to 13.48 | 0.41 | 0.08 | 0.692 | O 85% |
| 135 | 13.39 to 13.57 | 0.34 | 0.06 | 0.688 | O 87% |
| 136 | 13.47 to 13.65 | 0.38 | 0.11 | 0.685 | O 87% |
| 137 | 13.56 to 13.76 | 0.44 | 0.10 | 0.682 | O 86% |
| 138 | 13.65 to 13.83 | 0.51 | 0.09 | 0.678 | O 86% |
| 139 | 13.78 to 13.92 | 0.41 | 0.09 | 0.675 | O 86% |
| 140 | 13.86 to 13.99 | 0.43 | 0.08 | 0.673 | O 86% |
| 141 | 13.97 to 14.07 | 0.48 | 0.07 | 0.668 | O 88% |
| 142 | 14.01 to 14.21 | 0.63 | 0.10 | 0.666 | O 87% |
| 143 | 14.16 to 14.32 | 0.67 | 0.11 | 0.660 | O 87% |
| 144 | 14.26 to 14.43 | 0.58 | 0.15 | 0.657 | O 88% |
| 145 | 14.34 to 14.61 | 0.61 | 0.10 | 0.653 | O 87% |
| 146 | 14.53 to 14.80 | 0.61 | 0.10 | 0.644 | O 88% |
| 147 | 14.70 to 14.91 | 0.54 | 0.10 | 0.639 | O 87% |
| 148 | 14.85 to 15.17 | 0.64 | 0.09 | 0.633 | O 86% |
| 149 | 15.10 to 15.35 | 0.44 | 0.07 | 0.624 | O 86% |
| 150 | 15.20 to 15.48 | 0.39 | 0.11 | 0.620 | O 87% |
| 151 | 15.43 to 15.61 | 0.61 | 0.07 | 0.612 | O 88% |
| 152 | 15.63 to 15.72 | 0.63 | 0.06 | 0.607 | O 88% |
| 153 | 15.71 to 15.95 | 0.57 | 0.06 | 0.601 | O 89% |
| 154 | 15.82 to 16.16 | 0.53 | 0.07 | 0.595 | O 89% |
| 155 | 16.07 to 16.26 | 0.58 | 0.05 | 0.589 | O 89% |
| 156 | 16.44 to 16.62 | 0.51 | 0.01 | 0.576 | O 89% |
| 157 | 16.93 to 17.12 | 0.53 | 0.01 | 0.559 | O 93% |
| 158 | 18.61 to 18.88 | 1.68 | 0.06 | 0.497 | O 93% |
| 159 | 18.87 to 18.97 | 1.09 | 0.06 | 0.490 | O 92% |
| 160 | 19.58 to 19.90 | 0.97 | 0.01 | 0.465 | O 91% |
| 161 | 22.74 to 22.85 | 0.25 | 0.04 | 0.366 | O 82% |
| 162 | 23.33 to 23.45 | 0.60 | 0.04 | 0.348 | O 86% |
| 163 | 23.54 to 23.62 | 0.62 | 0.02 | 0.343 | O 84% |
| 164 | 23.70 to 23.83 | 0.50 | 0.03 | 0.338 | O 82% |
| 165 | 23.82 to 24.07 | 0.56 | 0.03 | 0.333 | O 82% |
| 166 | 24.07 to 24.17 | 0.44 | 0.03 | 0.328 | O 86% |
| 167 | 24.13 to 24.30 | 0.52 | 0.05 | 0.325 | O 85% |
| 168 | 24.29 to 24.49 | 0.42 | 0.04 | 0.321 | O 84% |
| 169 | 24.42 to 24.63 | 0.42 | 0.04 | 0.316 | O 84% |
| 170 | 24.57 to 24.74 | 0.41 | 0.05 | 0.313 | O 85% |
| 171 | 24.65 to 24.85 | 0.44 | 0.04 | 0.311 | O 85% |
| 172 | 24.74 to 24.96 | 0.43 | 0.03 | 0.308 | O 85% |
| 173 | 24.87 to 25.02 | 0.38 | 0.04 | 0.305 | O 86% |
| 174 | 25.02 to 25.19 | 0.34 | 0.03 | 0.302 | O 87% |
| 175 | 25.08 to 25.24 | 0.35 | 0.05 | 0.300 | O 88% |
| 176 | 25.22 to 25.34 | 0.41 | 0.05 | 0.297 | O 88% |
| 177 | 25.30 to 25.46 | 0.38 | 0.06 | 0.294 | O 88% |
| 178 | 25.39 to 25.55 | 0.44 | 0.07 | 0.292 | O 88% |
| 179 | 25.54 to 25.62 | 0.34 | 0.03 | 0.290 | O 94% |
| 180 | 25.61 to 25.76 | 0.35 | 0.06 | 0.287 | O 87% |
| 181 | 25.72 to 25.85 | 0.42 | 0.03 | 0.284 | O 88% |
| 182 | 25.80 to 25.96 | 0.42 | 0.04 | 0.282 | O 87% |
| 183 | 25.92 to 26.03 | 0.40 | 0.05 | 0.280 | O 87% |
| 184 | 26.01 to 26.11 | 0.52 | 0.05 | 0.278 | O 88% |
| 185 | 26.07 to 26.24 | 0.49 | 0.07 | 0.275 | O 87% |
| 186 | 26.15 to 26.33 | 0.54 | 0.10 | 0.273 | O 86% |
| 187 | 26.27 to 26.45 | 0.48 | 0.06 | 0.270 | O 86% |
| 188 | 26.42 to 26.61 | 0.44 | 0.04 | 0.266 | O 86% |
| 189 | 26.52 to 26.81 | 0.41 | 0.05 | 0.263 | O 85% |
| 190 | 26.76 to 27.00 | 0.46 | 0.09 | 0.257 | O 86% |
| 191 | 26.87 to 27.44 | 0.53 | 0.05 | 0.252 | O 82% |
| 192 | 27.31 to 27.81 | 0.28 | 0.06 | 0.244 | O 85% |

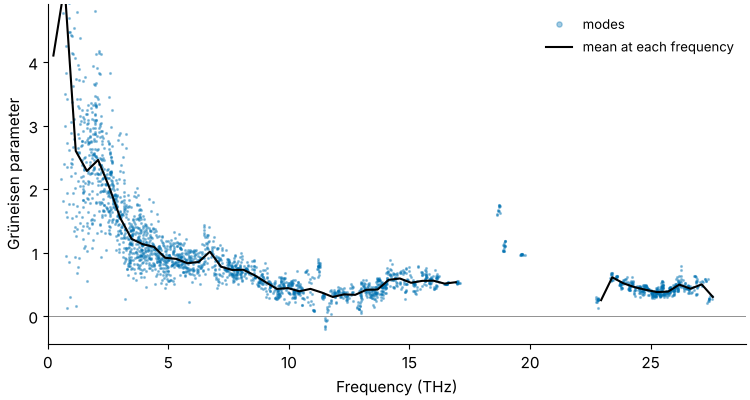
The volume Grüneisen parameters of 2,500 modes of S17 picked at random from the mesh, of which 20 lie outside the plot. A positive one softens as the crystal swells. Modes with a negative one hold 0.3% of the heat capacity at 300 K.

#### Expansion to first order

Warming at a fixed cell builds up a thermal pressure, positive in compression, whose slope with temperature is Σ c·γᵢ/V over the modes, where c is a mode's heat capacity. Letting the cell yield turns that into α = S·Σ c·γ/V. At 300 K, Cv = 2.3112 k per atom and V = 12.585 Å³ per atom, so Cv/V = 2.5356 MPa/K.

| Direction | γ, weighted by heat capacity | Thermal pressure's slope (MPa/K) | α (10⁻⁶/K) |
| --- | --- | --- | --- |
| xx | 1.303 | 3.304 | 29.17 |
| yy | 1.188 | 3.013 | 9.62 |
| zz | 0.961 | 2.436 | 2.68 |
| yz | 0.090 | 0.227 | 12.04 |
| xz | −0.112 | −0.283 | −15.44 |
| xy | −0.005 | −0.012 | 3.87 |

The first three add up to a volume coefficient of 41.5×10⁻⁶/K, and the shears are engineering strains. The tensor's principal values are −2.7, 12.9, 31.3×10⁻⁶/K. Zero-point motion alone swells the static cell by 0.67% in volume. The heat capacity at constant pressure adds T·V·α·C·α, which is 0.0380 k per atom at 300 K.

| T (K) | γ = αBV/Cv | α along a (10⁻⁶/K) | along b | along c | α volume | Volume over the static one (%) | Cp (J/(K mol of atoms)) |
| --- | --- | --- | --- | --- | --- | --- | --- |
| 30 | 2.723 | 6.37 | 2.68 | 3.48 | 12.46 | 0.682 | 2.559 |
| 40 | 2.432 | 10.37 | 3.62 | 3.01 | 16.91 | 0.696 | 3.892 |
| 50 | 2.223 | 13.72 | 4.42 | 2.47 | 20.50 | 0.715 | 5.163 |
| 75 | 1.893 | 19.50 | 5.90 | 1.45 | 26.75 | 0.775 | 7.926 |
| 100 | 1.693 | 22.87 | 6.90 | 1.03 | 30.68 | 0.847 | 10.181 |
| 125 | 1.558 | 24.93 | 7.58 | 0.99 | 33.38 | 0.927 | 12.056 |
| 150 | 1.462 | 26.26 | 8.07 | 1.16 | 35.38 | 1.013 | 13.639 |
| 200 | 1.335 | 27.82 | 8.75 | 1.73 | 38.19 | 1.198 | 16.161 |
| 250 | 1.257 | 28.66 | 9.22 | 2.31 | 40.10 | 1.394 | 18.067 |
| 300 | 1.205 | 29.16 | 9.59 | 2.80 | 41.46 | 1.598 | 19.532 |
| 350 | 1.169 | 29.49 | 9.87 | 3.19 | 42.47 | 1.808 | 20.669 |
| 400 | 1.144 | 29.72 | 10.09 | 3.50 | 43.22 | 2.022 | 21.559 |
| 450 | 1.125 | 29.89 | 10.26 | 3.74 | 43.80 | 2.240 | 22.265 |
| 500 | 1.111 | 30.01 | 10.40 | 3.92 | 44.24 | 2.460 | 22.834 |
| 600 | 1.091 | 30.17 | 10.60 | 4.19 | 44.88 | 2.906 | 23.687 |
| 700 | 1.079 | 30.27 | 10.73 | 4.37 | 45.29 | 3.357 | 24.295 |
| 800 | 1.071 | 30.34 | 10.82 | 4.49 | 45.57 | 3.811 | 24.754 |
| 900 | 1.065 | 30.39 | 10.89 | 4.57 | 45.77 | 4.268 | 25.118 |
| 1000 | 1.061 | 30.42 | 10.94 | 4.64 | 45.92 | 4.726 | 25.421 |

Under 30 K the mesh is too coarse for the few modes that count.

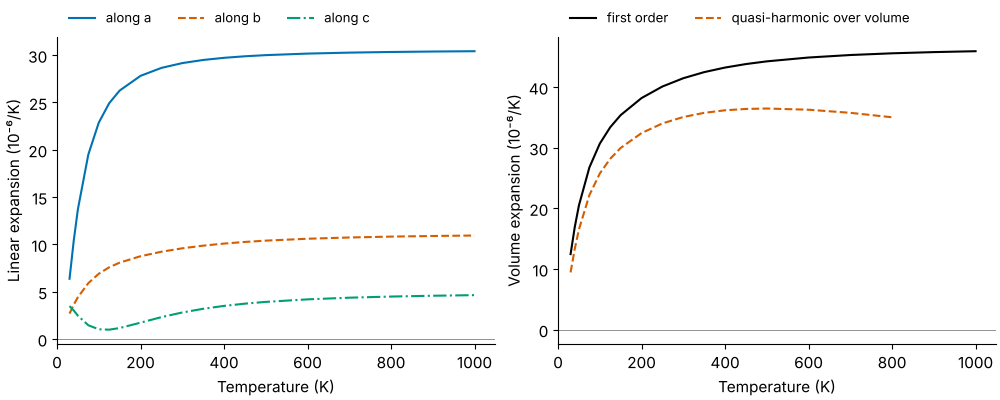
The coefficients of thermal expansion of S17, along the conventional cell's axes to first order (left) and of its volume (right). The quasi-harmonic curve ends where its least free energy leaves the volumes in the fit, or at 1,000 K.

#### The quasi-harmonic approximation over volume

At each of these volumes the cell's shape and the atoms were relaxed in the static potential, and the phonons were calculated again. Energies are in meV per atom, the static one being measured from the static minimum.

| Change (%) | Volume (Å³/atom) | Static energy | Static pressure (GPa) | Lowest mode (THz) | Mean (THz) | Phonons' free energy at 0 K | 300 K | 600 K | 900 K | In the fit |
| --- | --- | --- | --- | --- | --- | --- | --- | --- | --- | --- |
| −3.5 | 12.144 | 4.10 | 3.122 | 0.19 | 10.613 | 65.83 | 28.47 | −70.38 | −205.82 | yes |
| −2.0 | 12.333 | 1.28 | 1.684 | 0.19 | 10.502 | 65.15 | 27.05 | −72.90 | −209.50 | yes |
| −1.0 | 12.459 | 0.31 | 0.800 | 0.18 | 10.434 | 64.73 | 26.24 | −74.31 | −211.56 | yes |
| 0.0 | 12.585 | 0.00 | 0.000 | 0.17 | 10.365 | 64.30 | 25.21 | −76.20 | −214.33 | yes |
| 1.0 | 12.711 | 0.27 | −0.651 | 0.16 | 10.314 | 63.98 | 24.43 | −77.60 | −216.39 | yes |
| 2.0 | 12.836 | 0.96 | −1.098 | 0.14 | 10.284 | 63.80 | 24.01 | −78.36 | −217.51 | yes |
| 3.5 | 13.025 | 2.75 | −1.900 | 0.10 | 10.219 | 63.39 | 22.96 | −80.30 | −220.36 | yes |
| 5.0 | 13.214 | 3.39 | −1.290 | 0.52i | 10.315 | 63.99 | 23.28 | −80.02 | −220.03 | no |
| 7.0 | 13.466 | 5.70 | −1.747 | 0.08 | 10.293 | 63.85 | 22.77 | −81.05 | −221.59 | no |
| 9.5 | 13.780 | 9.99 | −2.626 | 0.11 | 10.220 | 63.40 | 21.55 | −83.27 | −224.87 | no |

Modes that are imaginary or under 0.1 THz are left out of the sums, and take their entropy with them. So the fit uses the longest run of volumes round the static one in which a real lowest mode keeps a third of its frequency, the share that is left out changes by under 0.05%, the cell relaxed, and the results lie on smooth curves.

The static energy is fitted by a third-order Birch–Murnaghan curve, which gives the calculated pressures within 0.09 GPa, and the phonons' free energy by a parabola, which misses it at 300 K by at most 0.138 meV per atom. Their sum F is least at the equilibrium volume. There B = V·∂²F/∂V², α = (∂s/∂V)/B with s the entropy, and Cp = Cv + T·V·B·α².

| T (K) | Volume (Å³/atom) | B (GPa) | α volume (10⁻⁶/K) | The same to first order | Cp (J/(K mol of atoms)) |
| --- | --- | --- | --- | --- | --- |
| 0 | 12.6655 | 69.6 | 0.0 | 0.0 | 0.000 |
| 50 | 12.6701 | 69.3 | 16.5 | 20.5 | 5.198 |
| 75 | 12.6763 | 69.0 | 22.2 | 26.7 | 7.951 |
| 100 | 12.6840 | 68.5 | 25.8 | 30.7 | 10.193 |
| 125 | 12.6926 | 68.1 | 28.2 | 33.4 | 12.057 |
| 150 | 12.7018 | 67.7 | 30.0 | 35.4 | 13.628 |
| 200 | 12.7216 | 66.8 | 32.4 | 38.2 | 16.125 |
| 250 | 12.7430 | 66.0 | 34.0 | 40.1 | 18.006 |
| 300 | 12.7650 | 65.3 | 35.1 | 41.5 | 19.443 |
| 350 | 12.7875 | 64.6 | 35.8 | 42.5 | 20.548 |
| 400 | 12.8106 | 63.9 | 36.2 | 43.2 | 21.403 |
| 450 | 12.8340 | 63.3 | 36.4 | 43.8 | 22.073 |
| 500 | 12.8573 | 62.7 | 36.5 | 44.2 | 22.603 |
| 600 | 12.9042 | 61.6 | 36.3 | 44.9 | 23.371 |
| 700 | 12.9507 | 60.8 | 35.8 | 45.3 | 23.887 |
| 800 | 12.9967 | 60.1 | 35.0 | 45.6 | 24.246 |

By 900 K the least free energy has left the volumes in the fit, and no value is given.

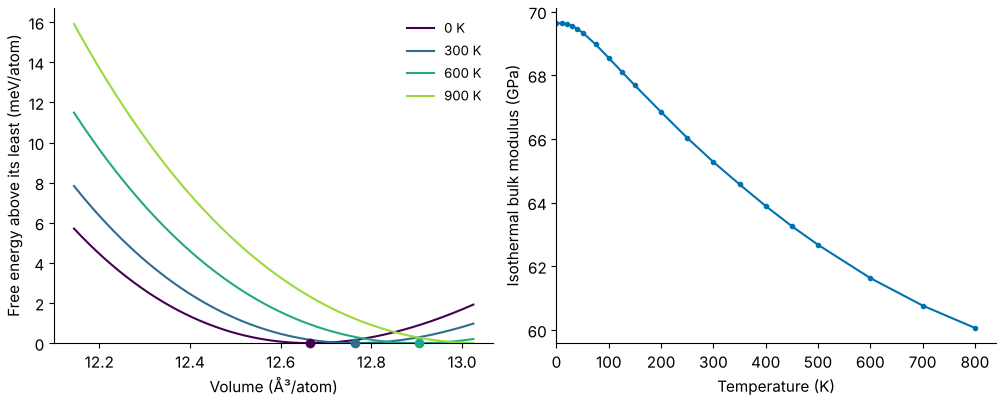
The fitted quasi-harmonic free energy of S17 against volume, each curve measured from its own lowest value, with a dot on each minimum that lies inside the range (left). The bulk modulus is the curvature at the minimum (right).

#### Error bars

The first-order calculation was repeated with a supercell of 1344 atoms, a mesh of 6×4×4 and strains of ±1.0%. Its lowest mode is 0.29 THz. At 300 K the two runs give the following.

| Run | α along a (10⁻⁶/K) | along b | along c | α volume | γ = αBV/Cv | Static B (GPa) | Cp (J/(K mol of atoms)) | Entropy (J/(K mol of atoms)) |
| --- | --- | --- | --- | --- | --- | --- | --- | --- |
| Main | 29.16 | 9.59 | 2.80 | 41.46 | 1.21 | 73.69 | 19.53 | 24.59 |
| Repeated | 32.30 | 14.73 | −6.30 | 40.74 | 1.18 | 73.26 | 19.57 | 24.60 |

The fit over volume was repeated without an outer volume.

| Fit | B (GPa) | α volume (10⁻⁶/K) |
| --- | --- | --- |
| All volumes | 65.28 | 35.07 |
| Without the largest | 67.50 | 32.90 |

| Value | Source | Arithmetic | Change |
| --- | --- | --- | --- |
| Volume expansion, first order (10⁻⁶/K) | supercell, mesh and strain | 40.74 − 41.46 | −0.72 |
| Volume expansion, first order (10⁻⁶/K) | the two theories | 35.07 − 41.46 | −6.39 |
| Volume expansion, quasi-harmonic over volume (10⁻⁶/K) | the two theories | 41.46 − 35.07 | 6.39 |
| Volume expansion, quasi-harmonic over volume (10⁻⁶/K) | the fit's range | 32.90 − 35.07 | −2.17 |
| Grüneisen parameter, αBV/Cv | supercell, mesh and strain | 1.18 − 1.21 | −0.03 |
| Grüneisen parameter, αBV/Cv | the two theories | −6.39 × 0.0291, which is BV/Cv in 10⁶ K | −0.19 |
| Cp (J/(K mol of atoms)) | supercell, mesh and strain | 19.57 − 19.53 | 0.04 |
| Cp (J/(K mol of atoms)) | the expansion's bar | 2 × 6.43/46.78 × 0.32, which is Cp − Cv; 46.78 is the sum of the principal expansions without their signs | 0.09 |
| Vibrational entropy (J/(K mol of atoms)) | supercell, mesh and strain | 24.60 − 24.59 | 0.01 |
| Static bulk modulus (GPa) | supercell, mesh and strain | 73.26 − 73.69 | −0.43 |
| Bulk modulus, quasi-harmonic over volume (GPa) | the fit's range | 67.50 − 65.28 | 2.22 |

A value's bar is the root of the sum of the squares of its changes, and at least one in the last place that is printed.

### The polymorph's values

| At 300 K | Value | Error bar | The bar covers |
| --- | --- | --- | --- |
| Volume expansion, first order (10⁻⁶/K) | 41.5 | ±6.4 | supercell, mesh and strain; the two theories |
| Volume expansion, quasi-harmonic over volume (10⁻⁶/K) | 35.1 | ±6.7 | the two theories; the fit's range |
| Grüneisen parameter, αBV/Cv | 1.21 | ±0.19 | supercell, mesh and strain; the two theories |
| Cp (J/(K mol of atoms)) | 19.53 | ±0.10 | supercell, mesh and strain; the expansion's bar |
| Vibrational entropy (J/(K mol of atoms)) | 24.59 | ±0.01 | supercell, mesh and strain |
| Static bulk modulus (GPa) | 73.7 | ±0.4 | supercell, mesh and strain |
| Bulk modulus, quasi-harmonic over volume (GPa) | 65.3 | ±2.2 | the fit's range |
| Cp (J/(g K)) | 0.443 | ±0.002 | supercell, mesh and strain; the expansion's bar |
| Debye temperature of the hot limit, from the mean square frequency (K) | 810 | not calculated | nothing |

The linear expansion of S17 at 300 K, to first order and in 10⁻⁶/K, is:

| Run | Along a | Along b | Along c | Least principal value | Middle | Greatest |
| --- | --- | --- | --- | --- | --- | --- |
| Main | 29.2 | 9.6 | 2.8 | −2.7 | 12.9 | 31.3 |
| Repeated with other settings | 32.3 | 14.7 | −6.3 | −11.4 | 18.5 | 33.6 |

As a test, six supercells were drawn from the harmonic phonons' own distribution of displacements, with zero-point motion. This is the rms force that the harmonic constants miss in them, as a share of the whole, at the first of 100, 300 and 600 K where it passes 40%. The test's supercell is smaller than the phonons', and has harmonic constants of its own. A large share need not shift an element's mean frequency much.

| T (K) | All atoms of S17 | O | Zn | As | Ag |
| --- | --- | --- | --- | --- | --- |
| 300 | 25% | 26% | 33% | 20% | 47% |

No bar covers anharmonicity beyond the quasi-harmonic level or the functional's error. For Ag in S17 47% of the rms force isn't harmonic at 300 K, so that element's motion is rough from there. No separate long-range electric term is added to the phonons, so the splitting of longitudinal from transverse optical modes is missing at Γ and rough near it. Values above room temperature assume that the phase survives.

## Thermal conductivity of the lattice of polymorph S17

The phonons here are calculated in the learned interatomic potential that was used for the structure search.

Phonons carry heat in two ways. Each mode travels as a particle until it is scattered, which gives κ = Σ c·v·v·τ/V from its heat capacity c, group velocity v and lifetime τ. Where branches lie closer together than their widths, heat also passes between them like a wave. That second part, the coherence, comes from the terms of the Green–Kubo formula that join two different branches at one wave vector, each weighted by a Lorentzian of their difference in frequency with the sum of their widths. It is negligible in simple crystals, but its share grows with temperature, and it can dominate in large or soft cells. Both need the modes' widths, and so the cubic part of the energy.

### Polymorph S17

The structure (64 atoms in the primitive cell) is at rest in the potential, and its harmonic constants come from a supercell of 3136 atoms.

#### How anharmonic it is

Six supercells were drawn at each temperature from the harmonic phonons' own distribution of displacements, with zero-point motion and without modes under 0.3 THz. The measure is the rms of the force that the harmonic constants miss, over the rms of the whole force. The test's supercell is smaller than the phonons', and has harmonic constants of its own. Perturbation theory is taken here to be rough where that passes 0.4.

| T (K) | All atoms | O | Zn | As | Ag |
| --- | --- | --- | --- | --- | --- |
| 100 | 0.190 | 0.184 | 0.240 | 0.188 | 0.296 |
| 300 | 0.253 | 0.256 | 0.331 | 0.198 | 0.474 |
| 600 | 0.385 | 0.395 | 0.458 | 0.286 | 0.654 |

#### Third-order force constants

Each atom of the primitive cell was moved by ±0.03 Å along each axis, together with each atom within 4.91 Å of it, in a supercell of 128 atoms. That took 89,424 supercells. From the force F on a third atom, Φ = −[F(+,+) − F(+,−) − F(−,+) + F(−,−)]/(4h²), where h is the step. The constants were kept for the 46,648 ordered sets of three atoms, the first in the primitive cell, that all lie within that range of one another. They should not depend on the order of the three, and averaging over the orders changed them by 0.38%. They should also sum to zero over any one atom, since moving the whole crystal costs nothing. The cut-off breaks that rule slightly, and restoring it changed them by 0.52%.

#### Widths

A mode decays into two others, or merges with one, at a rate given by the golden rule, and its width is that rate over 2π. The sum runs over a mesh of 60 wave vectors, of which 31 are distinct, with tetrahedra for the conservation of energy. Natural isotopes add a width that doesn't depend on temperature. Widths here are full widths in THz, and a lifetime is τ = 1/(2π × width). These are the optical modes at Γ. The rule fails for a mode that is wider than its frequency, and overstates the isotopes' width in a flat branch. No separate long-range electric term is added to the phonons, so the splitting of longitudinal from transverse optical modes is missing at Γ and rough near it.

| Mode | THz | Width at 100 K | 300 K | 600 K | From isotopes | Lifetime at 300 K (ps) |
| --- | --- | --- | --- | --- | --- | --- |
| 4 | 0.80 | 0.0488 | 0.1569 | 0.3165 | 0.0001 | 1.01 |
| 5 | 0.91 | 0.0710 | 0.2261 | 0.4556 | 0.0001 | 0.704 |
| 6 | 1.02 | 0.0412 | 0.1354 | 0.2739 | 0.0002 | 1.17 |
| 7 | 1.10 | 0.0327 | 0.1089 | 0.2205 | 0.0002 | 1.46 |
| 8 | 1.25 | 0.0402 | 0.1335 | 0.2703 | 0.0001 | 1.19 |
| 9 | 1.33 | 0.0440 | 0.1453 | 0.2943 | 0.0003 | 1.09 |
| 10 | 1.44 | 0.0468 | 0.1543 | 0.3125 | 0.0003 | 1.03 |
| 11 | 1.49 | 0.1138 | 0.3584 | 0.7213 | 0.0002 | 0.444 |
| 12 | 1.52 | 0.0727 | 0.2317 | 0.4670 | 0.0002 | 0.686 |
| 13 | 1.68 | 0.0450 | 0.1498 | 0.3039 | 0.0003 | 1.06 |
| 14 | 1.74 | 0.0532 | 0.1763 | 0.3570 | 0.0003 | 0.901 |
| 15 | 1.85 | 0.0406 | 0.1372 | 0.2787 | 0.0003 | 1.16 |
| 16 | 1.90 | 0.0617 | 0.1979 | 0.3995 | 0.0003 | 0.803 |
| 17 | 1.94 | 0.1419 | 0.4406 | 0.8854 | 0.0003 | 0.361 |
| 18 | 1.95 | 0.0462 | 0.1596 | 0.3252 | 0.0002 | 0.996 |
| 19 | 2.06 | 0.0598 | 0.1967 | 0.3985 | 0.0004 | 0.807 |
| 20 | 2.09 | 0.0814 | 0.2754 | 0.5597 | 0.0005 | 0.577 |
| 21 | 2.19 | 0.0522 | 0.1738 | 0.3524 | 0.0009 | 0.911 |
| 22 | 2.26 | 0.0430 | 0.1418 | 0.2873 | 0.0007 | 1.12 |
| 23 | 2.26 | 0.0590 | 0.1935 | 0.3917 | 0.0010 | 0.818 |
| 24 | 2.39 | 0.0534 | 0.1791 | 0.3640 | 0.0012 | 0.883 |
| 25 | 2.42 | 0.0663 | 0.2194 | 0.4448 | 0.0009 | 0.722 |
| 26 | 2.51 | 0.0836 | 0.2694 | 0.5446 | 0.0006 | 0.589 |
| 27 | 2.52 | 0.0547 | 0.1803 | 0.3652 | 0.0001 | 0.882 |
| 28 | 2.59 | 0.0797 | 0.2654 | 0.5384 | 0.0012 | 0.597 |
| 29 | 2.67 | 0.0815 | 0.2736 | 0.5562 | 0.0019 | 0.578 |
| 30 | 2.71 | 0.0702 | 0.2357 | 0.4790 | 0.0011 | 0.672 |
| 31 | 2.78 | 0.0661 | 0.2208 | 0.4481 | 0.0016 | 0.715 |
| 32 | 2.79 | 0.0604 | 0.2024 | 0.4112 | 0.0007 | 0.784 |
| 33 | 2.82 | 0.0739 | 0.2430 | 0.4925 | 0.0013 | 0.651 |
| 34 | 2.93 | 0.0683 | 0.2242 | 0.4543 | 0.0013 | 0.706 |
| 35 | 3.02 | 0.0804 | 0.2717 | 0.5528 | 0.0025 | 0.580 |
| 36 | 3.06 | 0.0731 | 0.2437 | 0.4953 | 0.0012 | 0.650 |
| 37 | 3.11 | 0.1049 | 0.3404 | 0.6888 | 0.0002 | 0.467 |
| 38 | 3.19 | 0.0694 | 0.2363 | 0.4819 | 0.0018 | 0.669 |
| 39 | 3.23 | 0.0838 | 0.2712 | 0.5486 | 0.0012 | 0.584 |
| 40 | 3.34 | 0.0831 | 0.2720 | 0.5514 | 0.0009 | 0.583 |
| 41 | 3.42 | 0.0785 | 0.2571 | 0.5213 | 0.0007 | 0.617 |
| 42 | 3.47 | 0.0804 | 0.2639 | 0.5353 | 0.0011 | 0.601 |
| 43 | 3.50 | 0.1069 | 0.3407 | 0.6883 | 0.0021 | 0.464 |
| 44 | 3.52 | 0.0885 | 0.2877 | 0.5830 | 0.0007 | 0.552 |
| 45 | 3.53 | 0.0605 | 0.1974 | 0.4009 | 0.0009 | 0.802 |
| 46 | 3.64 | 0.0789 | 0.2608 | 0.5302 | 0.0017 | 0.606 |
| 47 | 3.69 | 0.1048 | 0.3400 | 0.6897 | 0.0028 | 0.464 |
| 48 | 3.77 | 0.0759 | 0.2575 | 0.5252 | 0.0010 | 0.616 |
| 49 | 3.88 | 0.0737 | 0.2453 | 0.4989 | 0.0013 | 0.645 |
| 50 | 3.93 | 0.0753 | 0.2486 | 0.5053 | 0.0023 | 0.634 |
| 51 | 3.94 | 0.0900 | 0.2897 | 0.5868 | 0.0016 | 0.546 |
| 52 | 4.01 | 0.0922 | 0.3198 | 0.6542 | 0.0027 | 0.494 |
| 53 | 4.02 | 0.0797 | 0.2556 | 0.5170 | 0.0009 | 0.620 |
| 54 | 4.18 | 0.1019 | 0.3281 | 0.6647 | 0.0018 | 0.482 |
| 55 | 4.20 | 0.1025 | 0.3335 | 0.6766 | 0.0017 | 0.475 |
| 56 | 4.31 | 0.1111 | 0.3570 | 0.7234 | 0.0012 | 0.444 |
| 57 | 4.39 | 0.0883 | 0.2810 | 0.5686 | 0.0010 | 0.564 |
| 58 | 4.44 | 0.1024 | 0.3268 | 0.6622 | 0.0012 | 0.485 |
| 59 | 4.51 | 0.1036 | 0.3347 | 0.6790 | 0.0015 | 0.473 |
| 60 | 4.56 | 0.0842 | 0.2756 | 0.5600 | 0.0031 | 0.571 |
| 61 | 4.62 | 0.1247 | 0.4031 | 0.8182 | 0.0017 | 0.393 |
| 62 | 4.70 | 0.1176 | 0.3737 | 0.7566 | 0.0009 | 0.425 |
| 63 | 4.79 | 0.1016 | 0.3225 | 0.6532 | 0.0013 | 0.491 |
| 64 | 4.83 | 0.1011 | 0.3232 | 0.6556 | 0.0008 | 0.491 |
| 65 | 4.88 | 0.1302 | 0.4096 | 0.8286 | 0.0020 | 0.387 |
| 66 | 4.94 | 0.0950 | 0.3030 | 0.6150 | 0.0014 | 0.523 |
| 67 | 5.06 | 0.0960 | 0.3056 | 0.6192 | 0.0015 | 0.518 |
| 68 | 5.16 | 0.0952 | 0.3058 | 0.6213 | 0.0012 | 0.518 |
| 69 | 5.23 | 0.1206 | 0.3816 | 0.7725 | 0.0011 | 0.416 |
| 70 | 5.29 | 0.1255 | 0.3982 | 0.8070 | 0.0011 | 0.399 |
| 71 | 5.34 | 0.0841 | 0.2706 | 0.5501 | 0.0016 | 0.585 |
| 72 | 5.39 | 0.1017 | 0.3222 | 0.6533 | 0.0012 | 0.492 |
| 73 | 5.53 | 0.1043 | 0.3348 | 0.6807 | 0.0023 | 0.472 |
| 74 | 5.60 | 0.1049 | 0.3323 | 0.6743 | 0.0010 | 0.478 |
| 75 | 5.64 | 0.0785 | 0.2621 | 0.5369 | 0.0021 | 0.602 |
| 76 | 5.72 | 0.0988 | 0.3158 | 0.6431 | 0.0013 | 0.502 |
| 77 | 5.81 | 0.1220 | 0.3865 | 0.7854 | 0.0017 | 0.410 |
| 78 | 5.83 | 0.1125 | 0.3561 | 0.7233 | 0.0020 | 0.444 |
| 79 | 5.92 | 0.1048 | 0.3318 | 0.6735 | 0.0014 | 0.478 |
| 80 | 6.10 | 0.1534 | 0.4848 | 0.9850 | 0.0008 | 0.328 |
| 81 | 6.16 | 0.1271 | 0.4001 | 0.8126 | 0.0018 | 0.396 |
| 82 | 6.21 | 0.1482 | 0.4743 | 0.9665 | 0.0011 | 0.335 |
| 83 | 6.37 | 0.1114 | 0.3644 | 0.7464 | 0.0018 | 0.435 |
| 84 | 6.40 | 0.1284 | 0.4071 | 0.8288 | 0.0016 | 0.389 |
| 85 | 6.61 | 0.1317 | 0.4195 | 0.8550 | 0.0036 | 0.376 |
| 86 | 6.74 | 0.1182 | 0.3808 | 0.7781 | 0.0000 | 0.418 |
| 87 | 6.86 | 0.1387 | 0.4262 | 0.8637 | 0.0006 | 0.373 |
| 88 | 7.00 | 0.1394 | 0.4345 | 0.8838 | 0.0009 | 0.366 |
| 89 | 7.17 | 0.1383 | 0.4234 | 0.8569 | 0.0002 | 0.376 |
| 90 | 7.19 | 0.1007 | 0.3324 | 0.6818 | 0.0005 | 0.478 |
| 91 | 7.34 | 0.1167 | 0.3769 | 0.7708 | 0.0045 | 0.417 |
| 92 | 7.40 | 0.1305 | 0.3991 | 0.8087 | 0.0014 | 0.397 |
| 93 | 7.53 | 0.1168 | 0.3607 | 0.7342 | 0.0036 | 0.437 |
| 94 | 7.57 | 0.1239 | 0.3980 | 0.8143 | 0.0008 | 0.399 |
| 95 | 7.64 | 0.1401 | 0.4476 | 0.9144 | 0.0071 | 0.350 |
| 96 | 7.69 | 0.1027 | 0.3383 | 0.6962 | 0.0029 | 0.467 |
| 97 | 7.79 | 0.1316 | 0.4027 | 0.8177 | 0.0024 | 0.393 |
| 98 | 7.94 | 0.1224 | 0.3804 | 0.7773 | 0.0011 | 0.417 |
| 99 | 8.01 | 0.1348 | 0.4070 | 0.8260 | 0.0017 | 0.389 |
| 100 | 8.29 | 0.1332 | 0.3952 | 0.8002 | 0.0022 | 0.400 |
| 101 | 8.45 | 0.1337 | 0.3984 | 0.8094 | 0.0040 | 0.395 |
| 102 | 8.54 | 0.1362 | 0.4063 | 0.8254 | 0.0031 | 0.389 |
| 103 | 8.68 | 0.1866 | 0.5660 | 1.1571 | 0.0005 | 0.281 |
| 104 | 9.01 | 0.1728 | 0.5164 | 1.0568 | 0.0010 | 0.308 |
| 105 | 9.12 | 0.1596 | 0.4622 | 0.9404 | 0.0006 | 0.344 |
| 106 | 9.18 | 0.1488 | 0.4476 | 0.9145 | 0.0016 | 0.354 |
| 107 | 9.39 | 0.1788 | 0.5168 | 1.0521 | 0.0008 | 0.308 |
| 108 | 9.50 | 0.1584 | 0.4795 | 0.9910 | 0.0005 | 0.332 |
| 109 | 9.69 | 0.1296 | 0.3922 | 0.8070 | 0.0000 | 0.406 |
| 110 | 9.75 | 0.1200 | 0.3562 | 0.7280 | 0.0010 | 0.446 |
| 111 | 9.84 | 0.1439 | 0.4253 | 0.8676 | 0.0020 | 0.373 |
| 112 | 10.00 | 0.1292 | 0.3709 | 0.7499 | 0.0011 | 0.428 |
| 113 | 10.15 | 0.1328 | 0.3694 | 0.7429 | 0.0004 | 0.430 |
| 114 | 10.20 | 0.1212 | 0.3541 | 0.7246 | 0.0018 | 0.447 |
| 115 | 10.31 | 0.1353 | 0.3866 | 0.7863 | 0.0012 | 0.410 |
| 116 | 10.37 | 0.1727 | 0.4924 | 1.0056 | 0.0062 | 0.319 |
| 117 | 10.43 | 0.1525 | 0.4061 | 0.8136 | 0.0017 | 0.390 |
| 118 | 10.53 | 0.1438 | 0.3981 | 0.8070 | 0.0038 | 0.396 |
| 119 | 10.68 | 0.1895 | 0.5421 | 1.1112 | 0.0015 | 0.293 |
| 120 | 11.03 | 0.1008 | 0.2736 | 0.5495 | 0.0040 | 0.573 |
| 121 | 11.28 | 0.1654 | 0.4286 | 0.8606 | 0.0000 | 0.371 |
| 122 | 11.40 | 0.1276 | 0.3432 | 0.6956 | 0.0068 | 0.455 |
| 123 | 11.56 | 0.1560 | 0.4216 | 0.8609 | 0.0025 | 0.375 |
| 124 | 11.79 | 0.1702 | 0.4495 | 0.9159 | 0.0000 | 0.354 |
| 125 | 11.87 | 0.1456 | 0.3887 | 0.7918 | 0.0018 | 0.408 |
| 126 | 11.89 | 0.1849 | 0.4894 | 0.9917 | 0.0018 | 0.324 |
| 127 | 12.10 | 0.1489 | 0.3998 | 0.8198 | 0.0003 | 0.398 |
| 128 | 12.32 | 0.1814 | 0.4779 | 0.9768 | 0.0004 | 0.333 |
| 129 | 12.53 | 0.1744 | 0.4459 | 0.9066 | 0.0000 | 0.357 |
| 130 | 12.71 | 0.2310 | 0.5816 | 1.1678 | 0.0000 | 0.274 |
| 131 | 12.93 | 0.1350 | 0.3692 | 0.7695 | 0.0013 | 0.430 |
| 132 | 12.98 | 0.1567 | 0.4249 | 0.8862 | 0.0030 | 0.372 |
| 133 | 13.16 | 0.1553 | 0.3967 | 0.8083 | 0.0023 | 0.399 |
| 134 | 13.30 | 0.1493 | 0.3735 | 0.7589 | 0.0032 | 0.422 |
| 135 | 13.40 | 0.1760 | 0.4248 | 0.8525 | 0.0009 | 0.374 |
| 136 | 13.49 | 0.2144 | 0.5124 | 1.0255 | 0.0034 | 0.309 |
| 137 | 13.58 | 0.2137 | 0.5244 | 1.0489 | 0.0027 | 0.302 |
| 138 | 13.64 | 0.1580 | 0.3853 | 0.7811 | 0.0021 | 0.411 |
| 139 | 13.78 | 0.1713 | 0.4157 | 0.8306 | 0.0027 | 0.380 |
| 140 | 13.88 | 0.1687 | 0.3940 | 0.7857 | 0.0027 | 0.401 |
| 141 | 13.97 | 0.1612 | 0.3972 | 0.8039 | 0.0000 | 0.401 |
| 142 | 14.02 | 0.1367 | 0.3375 | 0.6854 | 0.0042 | 0.466 |
| 143 | 14.29 | 0.1810 | 0.4123 | 0.8097 | 0.0023 | 0.384 |
| 144 | 14.32 | 0.1652 | 0.3878 | 0.7712 | 0.0087 | 0.401 |
| 145 | 14.46 | 0.1692 | 0.3904 | 0.7792 | 0.0019 | 0.406 |
| 146 | 14.72 | 0.1955 | 0.4867 | 0.9795 | 0.0034 | 0.325 |
| 147 | 14.84 | 0.1887 | 0.4504 | 0.9038 | 0.0052 | 0.349 |
| 148 | 14.92 | 0.2268 | 0.5166 | 1.0178 | 0.0053 | 0.305 |
| 149 | 15.14 | 0.1702 | 0.4272 | 0.8611 | 0.0065 | 0.367 |
| 150 | 15.31 | 0.1748 | 0.4118 | 0.8347 | 0.0057 | 0.381 |
| 151 | 15.50 | 0.2001 | 0.4400 | 0.8642 | 0.0040 | 0.358 |
| 152 | 15.66 | 0.1730 | 0.3848 | 0.7610 | 0.0118 | 0.401 |
| 153 | 15.69 | 0.1525 | 0.3267 | 0.6342 | 0.0434 | 0.430 |
| 154 | 15.82 | 0.1772 | 0.4008 | 0.7953 | 0.0052 | 0.392 |
| 155 | 16.15 | 0.1920 | 0.4287 | 0.8421 | 0.0074 | 0.365 |
| 156 | 16.54 | 0.1935 | 0.4220 | 0.8301 | 0.0119 | 0.367 |
| 157 | 16.96 | 0.1326 | 0.2849 | 0.5468 | 0.1012 | 0.412 |
| 158 | 18.61 | 0.0954 | 0.1853 | 0.3492 | 0.0032 | 0.844 |
| 159 | 18.97 | 0.1198 | 0.2224 | 0.4141 | 0.0007 | 0.714 |
| 160 | 19.68 | 0.1096 | 0.2094 | 0.3912 | 0.0694 | 0.571 |
| 161 | 22.73 | 0.1968 | 0.3346 | 0.6058 | 0.0000 | 0.476 |
| 162 | 23.33 | 0.2152 | 0.3532 | 0.6322 | 0.0000 | 0.451 |
| 163 | 23.54 | 0.1931 | 0.3279 | 0.5917 | 0.0000 | 0.485 |
| 164 | 23.76 | 0.2049 | 0.3262 | 0.5781 | 0.0587 | 0.413 |
| 165 | 23.87 | 0.2365 | 0.3767 | 0.6668 | 0.0196 | 0.402 |
| 166 | 24.06 | 0.2802 | 0.4227 | 0.7351 | 0.0000 | 0.376 |
| 167 | 24.17 | 0.1451 | 0.2429 | 0.4359 | 0.0076 | 0.635 |
| 168 | 24.33 | 0.1890 | 0.3163 | 0.5669 | 0.0061 | 0.494 |
| 169 | 24.42 | 0.2234 | 0.3421 | 0.5969 | 0.0035 | 0.460 |
| 170 | 24.57 | 0.2271 | 0.3588 | 0.6316 | 0.0143 | 0.427 |
| 171 | 24.66 | 0.1515 | 0.2490 | 0.4436 | 0.0182 | 0.596 |
| 172 | 24.73 | 0.1918 | 0.3143 | 0.5589 | 0.0143 | 0.484 |
| 173 | 24.89 | 0.2292 | 0.3641 | 0.6415 | 0.0265 | 0.407 |
| 174 | 25.02 | 0.1962 | 0.3270 | 0.5833 | 0.0000 | 0.487 |
| 175 | 25.19 | 0.1135 | 0.2306 | 0.4327 | 0.0249 | 0.623 |
| 176 | 25.25 | 0.1672 | 0.2534 | 0.4390 | 0.0480 | 0.528 |
| 177 | 25.28 | 0.2143 | 0.3290 | 0.5718 | 0.0126 | 0.466 |
| 178 | 25.38 | 0.1455 | 0.2380 | 0.4212 | 0.0239 | 0.608 |
| 179 | 25.55 | 0.1357 | 0.2095 | 0.3644 | 0.0003 | 0.759 |
| 180 | 25.62 | 0.0985 | 0.1773 | 0.3221 | 0.0060 | 0.868 |
| 181 | 25.72 | 0.2007 | 0.3074 | 0.5325 | 0.0182 | 0.489 |
| 182 | 25.81 | 0.1913 | 0.2917 | 0.5047 | 0.0691 | 0.441 |
| 183 | 25.94 | 0.1305 | 0.2235 | 0.3998 | 0.0106 | 0.680 |
| 184 | 26.04 | 0.0875 | 0.1414 | 0.2489 | 0.0218 | 0.976 |
| 185 | 26.08 | 0.1910 | 0.2830 | 0.4852 | 0.0083 | 0.546 |
| 186 | 26.15 | 0.1939 | 0.2858 | 0.4885 | 0.0129 | 0.533 |
| 187 | 26.28 | 0.0969 | 0.1651 | 0.2947 | 0.0204 | 0.858 |
| 188 | 26.46 | 0.2046 | 0.2941 | 0.4980 | 0.0059 | 0.531 |
| 189 | 26.51 | 0.1603 | 0.2589 | 0.4540 | 0.0140 | 0.583 |
| 190 | 26.89 | 0.2168 | 0.3268 | 0.5607 | 0.0525 | 0.420 |
| 191 | 27.09 | 0.2348 | 0.3839 | 0.6733 | 0.0030 | 0.411 |
| 192 | 27.43 | 0.2539 | 0.3680 | 0.6215 | 0.0191 | 0.411 |

Over the whole mesh at 300 K, with the branches numbered by frequency and the means weighted by heat capacity:

| Branch | Mean THz | Heat capacity (kJ/(m³ K)) | Mean speed (km/s) | Mean width (THz) | Particle conductivity (mW/(m K)) |
| --- | --- | --- | --- | --- | --- |
| 1 | 0.72 | 16.8 | 0.637 | 0.1415 | 12.6 |
| 2 | 0.81 | 16.8 | 0.610 | 0.1401 | 10.8 |
| 3 | 0.91 | 16.8 | 0.399 | 0.1305 | 1.6 |
| 4 | 1.00 | 17.1 | 0.364 | 0.1349 | 1.4 |
| 5 | 1.08 | 17.1 | 0.337 | 0.1179 | 1.2 |
| 6 | 1.18 | 17.1 | 0.432 | 0.1106 | 1.8 |
| 7 | 1.26 | 17.1 | 0.319 | 0.1167 | 1.2 |
| 8 | 1.34 | 17.1 | 0.349 | 0.1229 | 1.2 |
| 9 | 1.41 | 17.1 | 0.304 | 0.1459 | 0.8 |
| 10 | 1.48 | 17.1 | 0.329 | 0.1603 | 0.8 |
| 11 | 1.55 | 17.1 | 0.373 | 0.2030 | 0.8 |
| 12 | 1.62 | 17.0 | 0.339 | 0.1813 | 0.8 |
| 13 | 1.69 | 17.0 | 0.329 | 0.1966 | 0.6 |
| 14 | 1.76 | 17.0 | 0.315 | 0.2142 | 0.6 |
| 15 | 1.83 | 17.0 | 0.328 | 0.1996 | 0.6 |
| 16 | 1.89 | 17.0 | 0.275 | 0.2059 | 0.5 |
| 17 | 1.95 | 17.0 | 0.282 | 0.1874 | 0.5 |
| 18 | 2.00 | 17.0 | 0.283 | 0.1939 | 0.4 |
| 19 | 2.07 | 17.0 | 0.308 | 0.2001 | 0.6 |
| 20 | 2.14 | 17.0 | 0.270 | 0.1943 | 0.4 |
| 21 | 2.20 | 17.0 | 0.245 | 0.1922 | 0.4 |
| 22 | 2.26 | 17.0 | 0.255 | 0.1975 | 0.4 |
| 23 | 2.32 | 16.9 | 0.255 | 0.2049 | 0.4 |
| 24 | 2.38 | 16.9 | 0.261 | 0.2100 | 0.4 |
| 25 | 2.43 | 16.9 | 0.288 | 0.2046 | 0.4 |
| 26 | 2.48 | 16.9 | 0.304 | 0.2171 | 0.5 |
| 27 | 2.55 | 16.9 | 0.293 | 0.2223 | 0.4 |
| 28 | 2.60 | 16.9 | 0.270 | 0.2193 | 0.4 |
| 29 | 2.66 | 16.9 | 0.265 | 0.2284 | 0.4 |
| 30 | 2.71 | 16.9 | 0.232 | 0.2235 | 0.3 |
| 31 | 2.77 | 16.9 | 0.278 | 0.2278 | 0.4 |
| 32 | 2.83 | 16.9 | 0.315 | 0.2265 | 0.5 |
| 33 | 2.89 | 16.8 | 0.326 | 0.2339 | 0.5 |
| 34 | 2.95 | 16.8 | 0.287 | 0.2461 | 0.3 |
| 35 | 3.01 | 16.8 | 0.289 | 0.2466 | 0.4 |
| 36 | 3.07 | 16.8 | 0.317 | 0.2467 | 0.5 |
| 37 | 3.15 | 16.8 | 0.262 | 0.2474 | 0.3 |
| 38 | 3.20 | 16.8 | 0.325 | 0.2486 | 0.6 |
| 39 | 3.26 | 16.8 | 0.283 | 0.2438 | 0.4 |
| 40 | 3.33 | 16.7 | 0.336 | 0.2501 | 0.5 |
| 41 | 3.38 | 16.7 | 0.356 | 0.2454 | 0.5 |
| 42 | 3.45 | 16.7 | 0.277 | 0.2501 | 0.3 |
| 43 | 3.50 | 16.7 | 0.282 | 0.2432 | 0.4 |
| 44 | 3.56 | 16.7 | 0.303 | 0.2667 | 0.4 |
| 45 | 3.62 | 16.7 | 0.324 | 0.2878 | 0.4 |
| 46 | 3.69 | 16.7 | 0.316 | 0.2884 | 0.4 |
| 47 | 3.75 | 16.6 | 0.324 | 0.2728 | 0.4 |
| 48 | 3.81 | 16.6 | 0.345 | 0.2789 | 0.4 |
| 49 | 3.87 | 16.6 | 0.290 | 0.2754 | 0.3 |
| 50 | 3.92 | 16.6 | 0.305 | 0.2978 | 0.3 |
| 51 | 3.98 | 16.6 | 0.345 | 0.2810 | 0.5 |
| 52 | 4.02 | 16.6 | 0.308 | 0.2876 | 0.4 |
| 53 | 4.09 | 16.5 | 0.343 | 0.2811 | 0.5 |
| 54 | 4.16 | 16.5 | 0.328 | 0.2916 | 0.4 |
| 55 | 4.22 | 16.5 | 0.345 | 0.3024 | 0.4 |
| 56 | 4.29 | 16.5 | 0.330 | 0.3127 | 0.4 |
| 57 | 4.36 | 16.5 | 0.346 | 0.3153 | 0.4 |
| 58 | 4.43 | 16.4 | 0.377 | 0.3085 | 0.5 |
| 59 | 4.50 | 16.4 | 0.311 | 0.3086 | 0.4 |
| 60 | 4.56 | 16.4 | 0.329 | 0.3202 | 0.4 |
| 61 | 4.63 | 16.4 | 0.327 | 0.3223 | 0.4 |
| 62 | 4.70 | 16.4 | 0.376 | 0.3228 | 0.5 |
| 63 | 4.78 | 16.3 | 0.371 | 0.3425 | 0.4 |
| 64 | 4.86 | 16.3 | 0.387 | 0.3401 | 0.5 |
| 65 | 4.92 | 16.3 | 0.411 | 0.3626 | 0.6 |
| 66 | 5.00 | 16.3 | 0.358 | 0.3437 | 0.4 |
| 67 | 5.07 | 16.2 | 0.278 | 0.3283 | 0.3 |
| 68 | 5.14 | 16.2 | 0.292 | 0.3460 | 0.3 |
| 69 | 5.21 | 16.2 | 0.328 | 0.3470 | 0.3 |
| 70 | 5.29 | 16.2 | 0.304 | 0.3600 | 0.3 |
| 71 | 5.36 | 16.1 | 0.264 | 0.3465 | 0.2 |
| 72 | 5.43 | 16.1 | 0.267 | 0.3515 | 0.2 |
| 73 | 5.51 | 16.1 | 0.301 | 0.3351 | 0.3 |
| 74 | 5.58 | 16.0 | 0.304 | 0.3465 | 0.3 |
| 75 | 5.65 | 16.0 | 0.331 | 0.3449 | 0.3 |
| 76 | 5.73 | 16.0 | 0.340 | 0.3488 | 0.4 |
| 77 | 5.80 | 16.0 | 0.378 | 0.3510 | 0.4 |
| 78 | 5.90 | 15.9 | 0.354 | 0.3626 | 0.3 |
| 79 | 5.98 | 15.9 | 0.413 | 0.3773 | 0.4 |
| 80 | 6.10 | 15.8 | 0.464 | 0.3966 | 0.5 |
| 81 | 6.20 | 15.8 | 0.425 | 0.3982 | 0.5 |
| 82 | 6.31 | 15.8 | 0.409 | 0.3986 | 0.4 |
| 83 | 6.42 | 15.7 | 0.335 | 0.4029 | 0.3 |
| 84 | 6.51 | 15.7 | 0.308 | 0.4039 | 0.3 |
| 85 | 6.63 | 15.6 | 0.259 | 0.4166 | 0.2 |
| 86 | 6.81 | 15.5 | 0.372 | 0.4531 | 0.3 |
| 87 | 6.94 | 15.5 | 0.388 | 0.4215 | 0.4 |
| 88 | 7.04 | 15.4 | 0.315 | 0.4079 | 0.2 |
| 89 | 7.13 | 15.4 | 0.367 | 0.4054 | 0.3 |
| 90 | 7.25 | 15.3 | 0.319 | 0.3966 | 0.3 |
| 91 | 7.35 | 15.3 | 0.323 | 0.3754 | 0.3 |
| 92 | 7.44 | 15.3 | 0.321 | 0.3761 | 0.3 |
| 93 | 7.53 | 15.2 | 0.306 | 0.3821 | 0.3 |
| 94 | 7.63 | 15.2 | 0.270 | 0.3777 | 0.2 |
| 95 | 7.70 | 15.1 | 0.269 | 0.3639 | 0.2 |
| 96 | 7.78 | 15.1 | 0.324 | 0.3675 | 0.3 |
| 97 | 7.87 | 15.0 | 0.296 | 0.3834 | 0.2 |
| 98 | 7.98 | 15.0 | 0.238 | 0.4070 | 0.1 |
| 99 | 8.06 | 15.0 | 0.294 | 0.3967 | 0.2 |
| 100 | 8.24 | 14.9 | 0.435 | 0.3954 | 0.5 |
| 101 | 8.40 | 14.8 | 0.420 | 0.4332 | 0.4 |
| 102 | 8.56 | 14.7 | 0.467 | 0.4711 | 0.4 |
| 103 | 8.75 | 14.6 | 0.369 | 0.4890 | 0.2 |
| 104 | 8.90 | 14.5 | 0.359 | 0.5046 | 0.2 |
| 105 | 9.06 | 14.4 | 0.313 | 0.4839 | 0.2 |
| 106 | 9.22 | 14.3 | 0.206 | 0.4427 | 0.1 |
| 107 | 9.44 | 14.2 | 0.254 | 0.4671 | 0.1 |
| 108 | 9.57 | 14.2 | 0.219 | 0.4632 | 0.1 |
| 109 | 9.65 | 14.1 | 0.176 | 0.4361 | 0.1 |
| 110 | 9.77 | 14.0 | 0.290 | 0.3983 | 0.2 |
| 111 | 9.86 | 14.0 | 0.248 | 0.3882 | 0.1 |
| 112 | 9.96 | 13.9 | 0.282 | 0.3980 | 0.2 |
| 113 | 10.08 | 13.9 | 0.286 | 0.4137 | 0.2 |
| 114 | 10.19 | 13.8 | 0.302 | 0.3746 | 0.2 |
| 115 | 10.28 | 13.8 | 0.238 | 0.3956 | 0.1 |
| 116 | 10.37 | 13.7 | 0.237 | 0.4332 | 0.1 |
| 117 | 10.45 | 13.6 | 0.260 | 0.4341 | 0.1 |
| 118 | 10.55 | 13.6 | 0.258 | 0.4161 | 0.1 |
| 119 | 10.77 | 13.5 | 0.448 | 0.4305 | 0.4 |
| 120 | 10.98 | 13.3 | 0.371 | 0.3633 | 0.4 |
| 121 | 11.23 | 13.2 | 0.187 | 0.4603 | 0.1 |
| 122 | 11.39 | 13.1 | 0.207 | 0.3713 | 0.1 |
| 123 | 11.55 | 13.0 | 0.289 | 0.4421 | 0.1 |
| 124 | 11.74 | 12.9 | 0.279 | 0.4155 | 0.2 |
| 125 | 11.89 | 12.8 | 0.260 | 0.4253 | 0.1 |
| 126 | 12.04 | 12.7 | 0.227 | 0.4415 | 0.1 |
| 127 | 12.22 | 12.6 | 0.340 | 0.4221 | 0.2 |
| 128 | 12.40 | 12.5 | 0.299 | 0.4677 | 0.1 |
| 129 | 12.61 | 12.3 | 0.277 | 0.4722 | 0.1 |
| 130 | 12.90 | 12.2 | 0.365 | 0.4865 | 0.2 |
| 131 | 13.00 | 12.1 | 0.250 | 0.4372 | 0.1 |
| 132 | 13.14 | 12.0 | 0.349 | 0.4063 | 0.2 |
| 133 | 13.26 | 11.9 | 0.390 | 0.4064 | 0.3 |
| 134 | 13.37 | 11.9 | 0.369 | 0.3987 | 0.2 |
| 135 | 13.49 | 11.8 | 0.264 | 0.4314 | 0.1 |
| 136 | 13.57 | 11.7 | 0.277 | 0.4367 | 0.1 |
| 137 | 13.65 | 11.7 | 0.287 | 0.4190 | 0.2 |
| 138 | 13.75 | 11.6 | 0.287 | 0.4127 | 0.2 |
| 139 | 13.84 | 11.6 | 0.233 | 0.4194 | 0.1 |
| 140 | 13.91 | 11.5 | 0.271 | 0.4136 | 0.1 |
| 141 | 14.02 | 11.5 | 0.195 | 0.4215 | 0.1 |
| 142 | 14.10 | 11.4 | 0.344 | 0.4182 | 0.2 |
| 143 | 14.23 | 11.3 | 0.276 | 0.4080 | 0.1 |
| 144 | 14.34 | 11.3 | 0.309 | 0.4076 | 0.2 |
| 145 | 14.44 | 11.2 | 0.448 | 0.4162 | 0.4 |
| 146 | 14.68 | 11.0 | 0.397 | 0.4449 | 0.3 |
| 147 | 14.82 | 11.0 | 0.334 | 0.4585 | 0.2 |
| 148 | 14.98 | 10.8 | 0.465 | 0.4501 | 0.3 |
| 149 | 15.20 | 10.7 | 0.292 | 0.4611 | 0.1 |
| 150 | 15.33 | 10.6 | 0.362 | 0.4253 | 0.2 |
| 151 | 15.54 | 10.5 | 0.258 | 0.3931 | 0.1 |
| 152 | 15.67 | 10.4 | 0.162 | 0.3985 | 0.0 |
| 153 | 15.84 | 10.3 | 0.283 | 0.4246 | 0.1 |
| 154 | 16.01 | 10.2 | 0.422 | 0.4125 | 0.3 |
| 155 | 16.16 | 10.1 | 0.341 | 0.4465 | 0.2 |
| 156 | 16.52 | 9.9 | 0.310 | 0.4814 | 0.1 |
| 157 | 16.99 | 9.6 | 0.190 | 0.3587 | 0.1 |
| 158 | 18.72 | 8.5 | 0.270 | 0.2530 | 0.2 |
| 159 | 18.92 | 8.4 | 0.155 | 0.3184 | 0.0 |
| 160 | 19.67 | 8.0 | 0.329 | 0.2978 | 0.3 |
| 161 | 22.79 | 6.3 | 0.185 | 0.4246 | 0.0 |
| 162 | 23.39 | 6.0 | 0.168 | 0.4396 | 0.0 |
| 163 | 23.57 | 5.9 | 0.112 | 0.3898 | 0.0 |
| 164 | 23.75 | 5.8 | 0.172 | 0.3816 | 0.0 |
| 165 | 23.92 | 5.7 | 0.348 | 0.4085 | 0.1 |
| 166 | 24.11 | 5.6 | 0.179 | 0.3880 | 0.0 |
| 167 | 24.22 | 5.6 | 0.228 | 0.3396 | 0.1 |
| 168 | 24.37 | 5.5 | 0.294 | 0.3391 | 0.1 |
| 169 | 24.54 | 5.4 | 0.306 | 0.3534 | 0.1 |
| 170 | 24.66 | 5.4 | 0.262 | 0.3149 | 0.1 |
| 171 | 24.75 | 5.3 | 0.293 | 0.3172 | 0.1 |
| 172 | 24.85 | 5.3 | 0.281 | 0.3072 | 0.1 |
| 173 | 24.95 | 5.2 | 0.260 | 0.2999 | 0.1 |
| 174 | 25.09 | 5.2 | 0.238 | 0.3097 | 0.1 |
| 175 | 25.18 | 5.1 | 0.242 | 0.2861 | 0.1 |
| 176 | 25.26 | 5.1 | 0.185 | 0.2701 | 0.0 |
| 177 | 25.39 | 5.0 | 0.268 | 0.2610 | 0.1 |
| 178 | 25.49 | 5.0 | 0.244 | 0.2515 | 0.1 |
| 179 | 25.57 | 5.0 | 0.118 | 0.3322 | 0.0 |
| 180 | 25.68 | 4.9 | 0.227 | 0.2425 | 0.1 |
| 181 | 25.80 | 4.9 | 0.173 | 0.2718 | 0.0 |
| 182 | 25.89 | 4.8 | 0.277 | 0.2528 | 0.1 |
| 183 | 25.97 | 4.8 | 0.202 | 0.2623 | 0.1 |
| 184 | 26.05 | 4.8 | 0.215 | 0.2609 | 0.1 |
| 185 | 26.14 | 4.7 | 0.246 | 0.2596 | 0.1 |
| 186 | 26.25 | 4.7 | 0.287 | 0.2782 | 0.1 |
| 187 | 26.38 | 4.6 | 0.407 | 0.2835 | 0.2 |
| 188 | 26.51 | 4.6 | 0.317 | 0.2710 | 0.1 |
| 189 | 26.67 | 4.5 | 0.594 | 0.2950 | 0.4 |
| 190 | 26.89 | 4.4 | 0.364 | 0.3382 | 0.1 |
| 191 | 27.15 | 4.3 | 1.027 | 0.3804 | 0.8 |
| 192 | 27.50 | 4.2 | 0.637 | 0.3438 | 0.4 |

The heat capacity comes to 2.53 MJ/(m³ K), and the last column to 0.0829 W/(m K). The mean mode moves at 0.32 km/s and has a width of 0.33 THz, against a mean spacing between branches of 27.81/192 = 0.14 THz. Weighted by the particle conductivity, the median speed is 0.56 km/s, the median lifetime 0.74 ps and the median mean free path 0.36 nm.

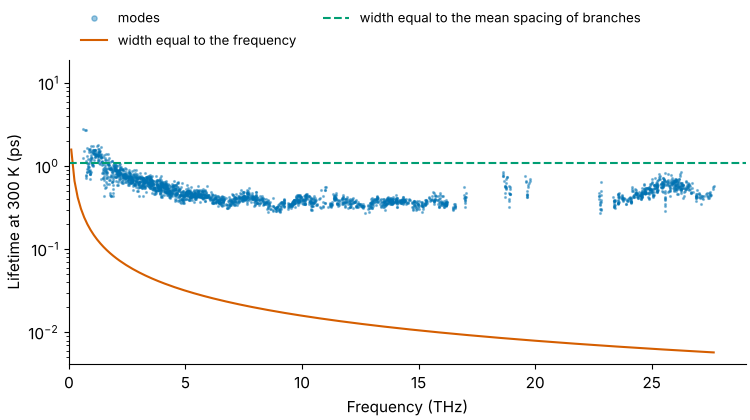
The lifetimes at 300 K of 2,500 modes of S17, picked at random from the mesh's distinct wave vectors. Modes below the dashed line overlap their neighbours, as do some above it where branches crowd. Below the solid line a mode would hardly oscillate, and none of those drawn lies there.

#### The conductivity

Conductivities are in W/(m K). x, y and z are the Cartesian axes in which the conventional cell's unit vectors are a = (1.000, 0.000, 0.000), b = (−0.010, 1.000, 0.000), c = (−0.019, −0.014, 1.000).

| T (K) | xx | yy | zz | yz | xz | xy | Mean as particles | Mean between branches | Mean in total | Width ÷ frequency, capped at 100%, mean by heat capacity |
| --- | --- | --- | --- | --- | --- | --- | --- | --- | --- | --- |
| 50 | 0.486 | 0.494 | 0.396 | 0.006 | 0.027 | −0.019 | 0.351 | 0.107 | 0.459 | 1.3% |
| 100 | 0.504 | 0.497 | 0.438 | −0.003 | 0.034 | 0.000 | 0.196 | 0.284 | 0.480 | 2.5% |
| 150 | 0.568 | 0.548 | 0.502 | −0.005 | 0.036 | 0.005 | 0.142 | 0.397 | 0.539 | 3.5% |
| 200 | 0.617 | 0.590 | 0.552 | −0.006 | 0.036 | 0.008 | 0.114 | 0.473 | 0.586 | 4.5% |
| 300 | 0.681 | 0.648 | 0.619 | −0.007 | 0.036 | 0.010 | 0.083 | 0.567 | 0.650 | 6.2% |
| 400 | 0.719 | 0.685 | 0.659 | −0.008 | 0.034 | 0.010 | 0.066 | 0.622 | 0.688 | 7.9% |
| 500 | 0.742 | 0.709 | 0.684 | −0.008 | 0.033 | 0.010 | 0.055 | 0.657 | 0.712 | 9.6% |
| 600 | 0.757 | 0.726 | 0.701 | −0.008 | 0.032 | 0.010 | 0.047 | 0.681 | 0.728 | 11.3% |
| 750 | 0.771 | 0.742 | 0.718 | −0.008 | 0.030 | 0.009 | 0.039 | 0.705 | 0.744 | 13.9% |
| 900 | 0.780 | 0.753 | 0.729 | −0.007 | 0.028 | 0.008 | 0.033 | 0.721 | 0.754 | 16.6% |

At 300 K the principal values are 0.601, 0.650 and 0.698, and the terms between branches give 87% of the mean. From 300 to 600 K the mean goes as T to the power 0.16, where particles with a classical heat capacity would give −1. The value at 50 K hangs on few modes, and is the least sure.

With the heat capacity C, the mean conductivity gives the diffusivity κ/C, which sets how fast a change of temperature spreads, and the effusivity √(κC), which sets how much heat a surface takes up.

| T (K) | κ (W/(m K)) | C (MJ/(m³ K)) | Diffusivity (mm²/s) | Effusivity (W √s/(m² K)) |
| --- | --- | --- | --- | --- |
| 100 | 0.480 | 1.33 | 0.360 | 800 |
| 300 | 0.650 | 2.53 | 0.256 | 1280 |
| 600 | 0.728 | 3.03 | 0.240 | 1480 |

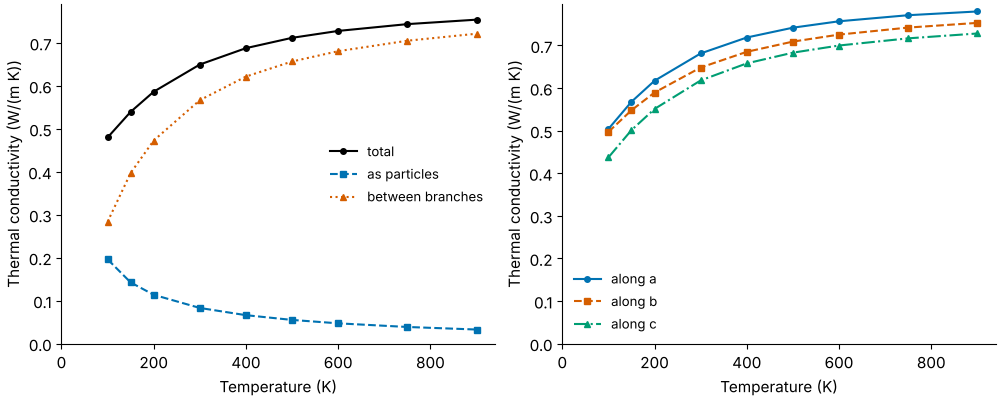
The lattice's thermal conductivity of S17, from the first run (on a mesh, with Lorentzian lines), as the mean over directions with its two parts (left), and in total along the conventional cell's axes (right).

#### Which phonons carry it

| Frequency (THz) | Particle conductivity at 300 K (mW/(m K)) |
| --- | --- |
| 0.00 to 1.38 | 31.9 |
| 1.38 to 2.77 | 11.3 |
| 2.77 to 4.15 | 9.5 |
| 4.15 to 5.53 | 7.2 |
| 5.53 to 6.92 | 4.8 |
| 6.92 to 8.30 | 3.7 |
| 8.30 to 9.68 | 1.9 |
| 9.68 to 11.07 | 2.2 |
| 11.07 to 12.45 | 1.1 |
| 12.45 to 13.83 | 1.9 |
| 13.83 to 15.22 | 2.0 |
| 15.22 to 16.60 | 1.2 |
| 16.60 to 17.98 | 0.1 |
| 17.98 to 19.36 | 0.2 |
| 19.36 to 20.75 | 0.3 |
| 20.75 to 22.13 | 0.0 |
| 22.13 to 23.51 | 0.1 |
| 23.51 to 24.90 | 0.7 |
| 24.90 to 26.28 | 1.0 |
| 26.28 to 27.66 | 2.1 |

| Mean free path up to (nm) | Share of the particle conductivity |
| --- | --- |
| 0.060 | 0.4% |
| 0.12 | 6.0% |
| 0.24 | 31.5% |
| 0.48 | 58.0% |
| 0.96 | 69.1% |
| 1.9 | 75.8% |
| 3.9 | 77.3% |
| 7.7 | 82.9% |

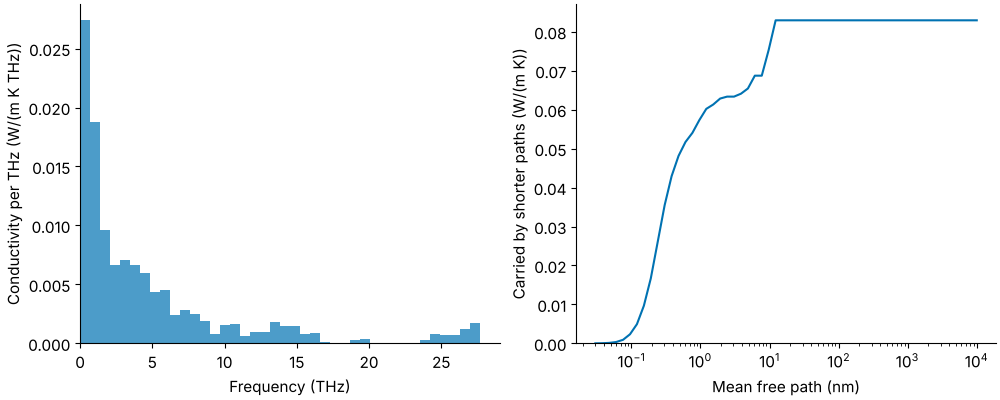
Which phonons of S17 carry the particle part of the conductivity at 300 K, by frequency (left) and accumulated over mean free path (right). Half of it comes from under 2.5 THz, and half from paths shorter than 0.36 nm.

Walls a distance L apart add a rate of about v/L to each mode. This is the mean conductivity with them, taking the terms between branches as unchanged, beside that of an isotopically pure crystal.

| T (K) | Large crystal | L = 10 nm | L = 30 nm | L = 100 nm | L = 1,000 nm | No isotopes |
| --- | --- | --- | --- | --- | --- | --- |
| 100 | 0.480 | 0.417 | 0.444 | 0.464 | 0.478 | 0.481 |
| 300 | 0.650 | 0.639 | 0.645 | 0.648 | 0.649 | 0.650 |
| 600 | 0.728 | 0.724 | 0.726 | 0.727 | 0.728 | 0.728 |

#### Convergence

At 300 K, as means over directions in W/(m K):

| Run | Wave vectors | Range of the constants (Å) | As particles | Between branches | Total |
| --- | --- | --- | --- | --- | --- |
| Main | 60 | 4.91 | 0.083 | 0.567 | 0.650 |
| Coarser mesh | 27 | 4.91 | 0.075 | 0.563 | 0.637 |
| Coarser mesh and shorter range | 27 | 4.03 | 0.069 | 0.566 | 0.636 |

The runs' differences give an error bar on the mean at 300 K. Where the finer mesh gives more, what a mesh misses is taken to go as its spacing.

| Source | Arithmetic | Change (W/(m K)) |
| --- | --- | --- |
| Mesh, carried on to an endless one | (0.650 − 0.637)/(∛(60/27) − 1) | 0.043 |
| Range of the constants | 0.636 − 0.637 | −0.001 |

The root of the sum of their squares is 0.043 W/(m K).

A finite mesh misses the longest sound waves, and relaxation times treat collisions that keep the crystal momentum as if they resisted the flow. Both tend to make the value too low, and leaving out four-phonon scattering and defects makes it too high.

### The polymorph's values

At 300 K the mean is 0.65 ± 0.04 W/(m K). That bar is the mean's alone, and covers the mesh and the range of the third-order constants, but those constants weren't tested against DFT for S17. It doesn't cover the harmonic supercell's size, four-phonon scattering, the shift of frequencies with temperature or defects, which may matter more.

At 300 K S17 conducts 0.681, 0.648 and 0.618 W/(m K) along its conventional axes a, b and c. Half of its particle part comes from mean free paths under 0.36 nm, and grains of 30 nm would bring the mean down to 0.645 W/(m K).

For Ag in S17 47% of the rms force isn't harmonic at 300 K, so that element's motion is rough from there. No separate long-range electric term is added to the phonons, so the splitting of longitudinal from transverse optical modes is missing at Γ and rough near it. The values are for a perfect crystal, and assume that the phase survives at each temperature.





Further known sources of error: the Lorentzian lines, which overstate the terms between branches; the mesh of k-points or wave vectors.

## Powder patterns and thermal motion of polymorph S17

DFT here is VASP in r²SCAN+rVV10.

The phonons here are calculated in the learned interatomic potential that was used for the structure search.

A powder pattern is how a laboratory would recognise the phase. The lines' places follow from the cell by Bragg's law, λ = 2d sin θ, and their strengths from the structure factor F = Σ f·exp(−2π² g·U·g)·exp(2πi g·r), summed over the atoms. Here g is the reciprocal vector of length 1/d, r an atom's place, U its tensor of mean square displacements, and f its scattering strength. For X-rays f starts at the atomic number and falls with sin θ/λ, and for neutrons it's a fixed length, which doesn't grow with the atomic number. Both come from standard tables for neutral, natural atoms. The wavelength is set to λ = 1.5406 Å (copper Kα₁) throughout.

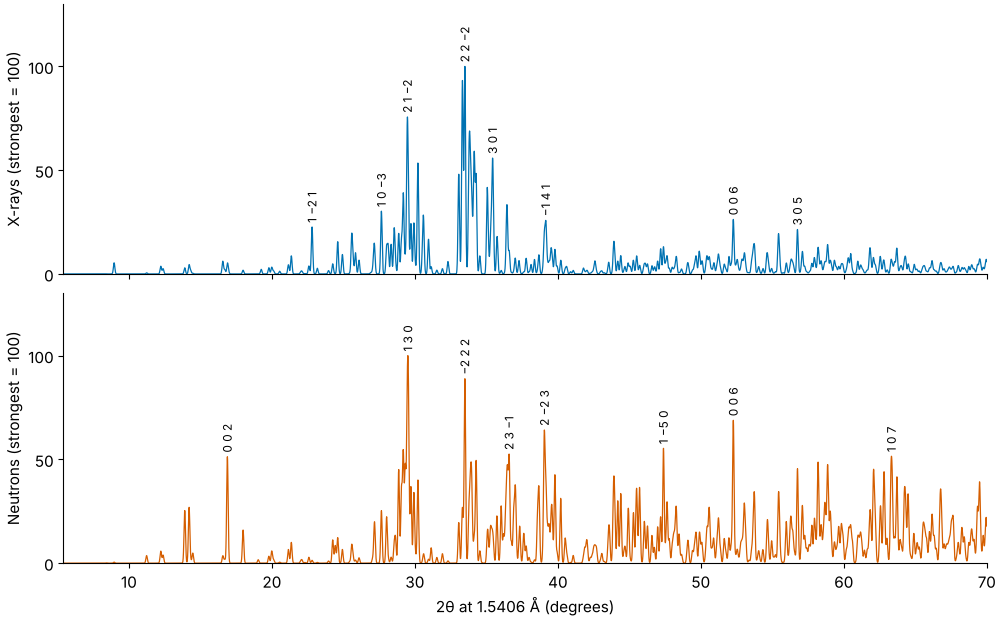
The calculated powder pattern of S17, for X-rays (top) and neutrons (bottom). Lines are given a full width of 0.12°, and some strong peaks are labelled, in the conventional cell of S17, by the reflection that adds the most at their top.

### Polymorph S17

DFT's static cell, in P1, has a = 7.794, b = 9.818 and c = 10.471 Å, with α = 90.9°, β = 91.0° and γ = 90.6°. The thermal strain comes from the learned potential's phonons in twelve strained cells. To first order it is the elastic compliance times Σ E·γ/V, where E is a mode's energy with its zero-point part, γ its Grüneisen tensor and V the volume. At 300 K that gives 0.96%, 0.40% and 0.23% along a, b and c. The cell then has a = 7.870, b = 9.857 and c = 10.496 Å, with α = 90.7°, β = 91.3° and γ = 90.6°, which is 1.6% larger in volume. The fractional coordinates are left as DFT's.

#### Thermal motion

An atom of mass m has U = Σ E·e·e*/(m·ω²), averaged over the mesh's wave vectors and summed over the branches, where E is a mode's energy with its zero-point part and e the atom's part of its eigenvector. These come from the learned potential's harmonic phonons, on a mesh of 8×6×6. A finite mesh misses a little of the longest waves' motion. At 300 K the distinct sites have the following, in Å², with B = 8π²U for the mean.

| Element and Wyckoff letter | x | y | z | Least U | Middle | Greatest | Mean U | B |
| --- | --- | --- | --- | --- | --- | --- | --- | --- |
| O a | 0.2039 | 0.3687 | 0.4213 | 0.0080 | 0.0098 | 0.0221 | 0.0133 | 1.05 |
| O a | 0.2283 | 0.3466 | 0.0638 | 0.0077 | 0.0092 | 0.0167 | 0.0112 | 0.88 |
| O a | 0.7031 | 0.6172 | 0.6573 | 0.0067 | 0.0136 | 0.0481 | 0.0228 | 1.80 |
| O a | 0.7373 | 0.6362 | 0.9291 | 0.0074 | 0.0099 | 0.0144 | 0.0105 | 0.83 |
| O a | 0.2872 | 0.8586 | 0.4472 | 0.0072 | 0.0123 | 0.0172 | 0.0122 | 0.96 |
| O a | 0.3020 | 0.9672 | 0.1630 | 0.0093 | 0.0200 | 0.0271 | 0.0188 | 1.48 |
| O a | 0.7829 | 0.1391 | 0.5434 | 0.0080 | 0.0106 | 0.0162 | 0.0116 | 0.92 |
| O a | 0.8017 | 0.0391 | 0.8297 | 0.0100 | 0.0176 | 0.0309 | 0.0195 | 1.54 |
| O a | 0.6168 | 0.3665 | 0.9280 | 0.0065 | 0.0092 | 0.0275 | 0.0144 | 1.14 |
| O a | 0.5571 | 0.3745 | 0.5470 | 0.0066 | 0.0086 | 0.0248 | 0.0133 | 1.05 |
| O a | 0.0445 | 0.6319 | 0.4440 | 0.0067 | 0.0084 | 0.0243 | 0.0131 | 1.04 |
| O a | 0.1205 | 0.6222 | 0.0705 | 0.0074 | 0.0088 | 0.0246 | 0.0136 | 1.07 |
| O a | 0.9893 | 0.8621 | 0.9808 | 0.0063 | 0.0091 | 0.0202 | 0.0118 | 0.94 |
| O a | 0.9227 | 0.8702 | 0.5511 | 0.0066 | 0.0095 | 0.0158 | 0.0107 | 0.84 |
| O a | 0.4222 | 0.1323 | 0.4393 | 0.0067 | 0.0088 | 0.0220 | 0.0125 | 0.99 |
| O a | 0.4904 | 0.1287 | 0.9921 | 0.0063 | 0.0101 | 0.0203 | 0.0123 | 0.97 |
| O a | 0.3601 | 0.5958 | 0.5967 | 0.0069 | 0.0094 | 0.0183 | 0.0115 | 0.91 |
| O a | 0.3893 | 0.5752 | 0.8942 | 0.0070 | 0.0099 | 0.0175 | 0.0115 | 0.91 |
| O a | 0.6350 | 0.9112 | 0.1071 | 0.0076 | 0.0093 | 0.0213 | 0.0127 | 1.01 |
| O a | 0.6185 | 0.9136 | 0.3828 | 0.0071 | 0.0096 | 0.0164 | 0.0111 | 0.87 |
| O a | 0.1205 | 0.0994 | 0.5826 | 0.0071 | 0.0133 | 0.0176 | 0.0127 | 1.00 |
| O a | 0.1377 | 0.0948 | 0.8968 | 0.0074 | 0.0144 | 0.0377 | 0.0199 | 1.57 |
| O a | 0.8936 | 0.4116 | 0.1165 | 0.0079 | 0.0098 | 0.0185 | 0.0121 | 0.95 |
| O a | 0.8586 | 0.4054 | 0.3838 | 0.0075 | 0.0088 | 0.0176 | 0.0113 | 0.89 |
| O a | 0.5036 | 0.9605 | 0.6360 | 0.0096 | 0.0177 | 0.0235 | 0.0169 | 1.34 |
| O a | 0.3948 | 0.8619 | 0.9217 | 0.0069 | 0.0137 | 0.0159 | 0.0121 | 0.96 |
| O a | 0.8920 | 0.1147 | 0.0815 | 0.0071 | 0.0116 | 0.0156 | 0.0115 | 0.90 |
| O a | 0.9581 | 0.0325 | 0.3406 | 0.0082 | 0.0108 | 0.0160 | 0.0117 | 0.92 |
| O a | 0.0123 | 0.4382 | 0.6270 | 0.0067 | 0.0105 | 0.0152 | 0.0108 | 0.85 |
| O a | 0.0244 | 0.4420 | 0.8740 | 0.0068 | 0.0099 | 0.0170 | 0.0112 | 0.89 |
| O a | 0.5551 | 0.5424 | 0.1326 | 0.0074 | 0.0119 | 0.0137 | 0.0110 | 0.87 |
| O a | 0.6089 | 0.6132 | 0.4094 | 0.0069 | 0.0127 | 0.0162 | 0.0119 | 0.94 |
| O a | 0.6360 | 0.2193 | 0.2407 | 0.0069 | 0.0097 | 0.0121 | 0.0096 | 0.76 |
| O a | 0.3199 | 0.3063 | 0.7398 | 0.0066 | 0.0083 | 0.0132 | 0.0094 | 0.74 |
| O a | 0.8423 | 0.7173 | 0.2411 | 0.0066 | 0.0093 | 0.0116 | 0.0092 | 0.72 |
| O a | 0.1115 | 0.6880 | 0.7520 | 0.0068 | 0.0086 | 0.0110 | 0.0088 | 0.69 |
| Zn a | 0.8986 | 0.5811 | 0.7665 | 0.0065 | 0.0119 | 0.0174 | 0.0119 | 0.94 |
| Zn a | 0.1984 | 0.7346 | 0.9249 | 0.0069 | 0.0085 | 0.0142 | 0.0099 | 0.78 |
| Zn a | 0.1668 | 0.7475 | 0.5778 | 0.0072 | 0.0092 | 0.0163 | 0.0109 | 0.86 |
| Zn a | 0.7081 | 0.2567 | 0.0692 | 0.0067 | 0.0089 | 0.0168 | 0.0108 | 0.85 |
| Zn a | 0.6734 | 0.2597 | 0.4186 | 0.0073 | 0.0084 | 0.0158 | 0.0105 | 0.83 |
| Zn a | 0.3152 | 0.2458 | 0.9114 | 0.0068 | 0.0093 | 0.0191 | 0.0117 | 0.93 |
| Zn a | 0.3030 | 0.2525 | 0.5624 | 0.0071 | 0.0087 | 0.0133 | 0.0097 | 0.76 |
| Zn a | 0.8074 | 0.7640 | 0.0689 | 0.0068 | 0.0080 | 0.0169 | 0.0106 | 0.83 |
| Zn a | 0.7980 | 0.7598 | 0.4194 | 0.0066 | 0.0102 | 0.0168 | 0.0112 | 0.88 |
| Zn a | 0.7306 | 0.0355 | 0.2456 | 0.0079 | 0.0090 | 0.0151 | 0.0107 | 0.84 |
| Zn a | 0.2474 | 0.4970 | 0.7429 | 0.0075 | 0.0090 | 0.0109 | 0.0092 | 0.72 |
| Zn a | 0.7768 | 0.5277 | 0.2469 | 0.0075 | 0.0089 | 0.0139 | 0.0101 | 0.80 |
| As a | 0.5572 | 0.5471 | 0.5536 | 0.0057 | 0.0064 | 0.0071 | 0.0064 | 0.51 |
| As a | 0.5699 | 0.5288 | 0.9693 | 0.0051 | 0.0057 | 0.0098 | 0.0069 | 0.54 |
| As a | 0.4446 | 0.9702 | 0.0447 | 0.0054 | 0.0074 | 0.0108 | 0.0079 | 0.62 |
| As a | 0.4559 | 0.9676 | 0.4786 | 0.0059 | 0.0066 | 0.0102 | 0.0076 | 0.60 |
| As a | 0.9467 | 0.0355 | 0.5037 | 0.0058 | 0.0063 | 0.0094 | 0.0072 | 0.57 |
| As a | 0.9508 | 0.0286 | 0.9475 | 0.0057 | 0.0070 | 0.0119 | 0.0082 | 0.65 |
| As a | 0.0674 | 0.4590 | 0.0335 | 0.0055 | 0.0057 | 0.0103 | 0.0072 | 0.57 |
| As a | 0.0331 | 0.4621 | 0.4684 | 0.0052 | 0.0063 | 0.0089 | 0.0068 | 0.54 |
| Ag a | 0.4472 | 0.7328 | 0.2478 | 0.0113 | 0.0165 | 0.0288 | 0.0189 | 1.49 |
| Ag a | 0.4039 | 0.3677 | 0.2572 | 0.0125 | 0.0159 | 0.0360 | 0.0215 | 1.70 |
| Ag a | 0.5943 | 0.1898 | 0.7341 | 0.0108 | 0.0186 | 0.0321 | 0.0205 | 1.62 |
| Ag a | 0.1125 | 0.8109 | 0.2515 | 0.0095 | 0.0197 | 0.0315 | 0.0202 | 1.60 |
| Ag a | 0.6716 | 0.8298 | 0.7698 | 0.0125 | 0.0230 | 0.0745 | 0.0367 | 2.89 |
| Ag a | 0.1529 | 0.1680 | 0.2264 | 0.0131 | 0.0366 | 0.0399 | 0.0299 | 2.36 |
| Ag a | 0.9508 | 0.2427 | 0.7424 | 0.0088 | 0.0146 | 0.0251 | 0.0162 | 1.28 |
| Ag a | 0.2440 | 0.9565 | 0.7371 | 0.0101 | 0.0148 | 0.0643 | 0.0297 | 2.35 |

| T (K) | Mean U of O | Mean U of Zn | Mean U of As | Mean U of Ag |
| --- | --- | --- | --- | --- |
| 0 | 0.0037 | 0.0020 | 0.0013 | 0.0026 |
| 100 | 0.0057 | 0.0040 | 0.0028 | 0.0084 |
| 200 | 0.0090 | 0.0072 | 0.0050 | 0.0162 |
| 300 | 0.0127 | 0.0106 | 0.0073 | 0.0242 |
| 400 | 0.0165 | 0.0140 | 0.0096 | 0.0322 |
| 600 | 0.0243 | 0.0209 | 0.0143 | 0.0482 |
| 900 | 0.0362 | 0.0312 | 0.0213 | 0.0722 |

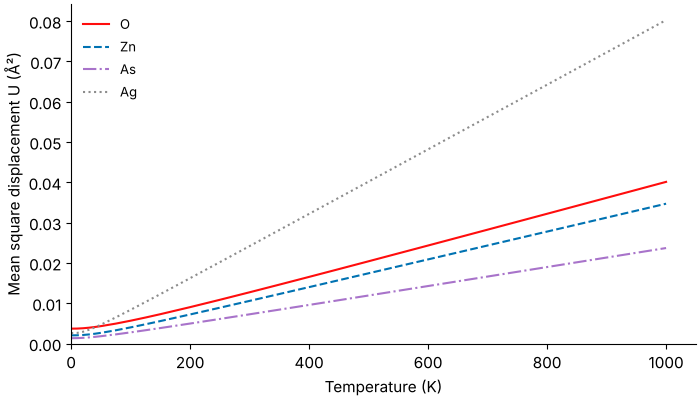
The harmonic mean square displacement along one direction in S17, averaged over directions and over each element's atoms. What remains at 0 K is zero-point motion.

#### The strongest X-ray line, worked through

For 1 −2 3, d = 2.6855 Å, so 2θ = 33.34° and sin θ/λ = 0.1862 per Å. Each element's sum is over its atoms in the calculated cell of 64, and holds their phases and thermal factors.

| Element | f (electrons) | Sum, real part | Imaginary part |
| --- | --- | --- | --- |
| O | 5.86 | 7.243 | −1.980 |
| Zn | 24.77 | −8.949 | 2.372 |
| As | 26.77 | −1.670 | 0.711 |
| Ag | 38.99 | −4.421 | 0.525 |

Adding f times each sum gives |F| = 405.7 electrons. The line's strength is |F|² times the number of equivalent reflections, 2, times the Lorentz and polarisation factor (1 + cos²2θ)/(sin²θ·cos θ) = 21.5. Neutrons have the same form without the factor 1 + cos²2θ.

#### Lines

From 2θ = 3.1° to 70°, 646 distinct reflections reach 1% of the strongest for X-rays or for neutrons. These are the 150 strongest. Reflections that overlap are listed apart.

| h k l | d (Å) | 2θ (°) | Equivalents | X-ray F (electrons) | X-ray strength (strongest = 100) | Neutron F (fm) | Neutron strength (strongest = 100) |
| --- | --- | --- | --- | --- | --- | --- | --- |
| 1 0 −1 | 6.3632 | 13.91 | 2 | 36.3 | 5.0 | 26.7 | 38.4 |
| 1 0 1 | 6.2277 | 14.21 | 2 | 45.1 | 7.3 | 28.0 | 40.6 |
| 0 0 2 | 5.2461 | 16.89 | 2 | 54.5 | 7.5 | 45.8 | 77.2 |
| 0 2 0 | 4.9280 | 17.99 | 2 | 36.7 | 3.0 | 27.3 | 24.1 |
| 1 2 0 | 4.1567 | 21.36 | 2 | 96.8 | 14.6 | 25.5 | 15.1 |
| 1 −2 1 | 3.8951 | 22.81 | 2 | 106.3 | 15.4 | 4.4 | 0.4 |
| 2 −1 0 | 3.6668 | 24.25 | 2 | 81.8 | 8.0 | 30.4 | 16.8 |
| 0 2 −2 | 3.6154 | 24.60 | 2 | 149.8 | 26.0 | 32.4 | 18.6 |
| 0 2 2 | 3.5687 | 24.93 | 2 | 118.0 | 15.7 | 24.1 | 10.0 |
| −2 1 1 | 3.4789 | 25.59 | 2 | 169.6 | 30.8 | 28.0 | 12.9 |
| 2 −1 1 | 3.4443 | 25.85 | 2 | 127.9 | 17.1 | 11.8 | 2.2 |
| −1 2 2 | 3.2783 | 27.18 | 2 | 123.5 | 14.4 | 41.3 | 24.9 |
| 1 0 −3 | 3.2228 | 27.66 | 2 | 206.9 | 38.8 | 29.5 | 12.3 |
| 1 2 2 | 3.2224 | 27.66 | 2 | 114.7 | 11.9 | 42.9 | 26.1 |
| 2 0 −2 | 3.1816 | 28.02 | 2 | 154.4 | 21.0 | 49.3 | 33.5 |
| 1 0 3 | 3.1696 | 28.13 | 2 | 157.8 | 21.8 | 15.7 | 3.4 |
| 0 3 −1 | 3.1470 | 28.34 | 2 | 166.8 | 24.0 | 18.0 | 4.4 |
| 0 3 1 | 3.1237 | 28.55 | 2 | 205.4 | 35.8 | 30.8 | 12.6 |
| 2 0 2 | 3.1139 | 28.64 | 2 | 95.9 | 7.7 | 35.8 | 16.9 |
| 2 −2 0 | 3.0902 | 28.87 | 2 | 198.9 | 32.8 | 72.4 | 68.3 |
| 1 1 −3 | 3.0702 | 29.06 | 2 | 178.8 | 26.1 | 63.4 | 51.7 |
| 2 2 0 | 3.0587 | 29.17 | 2 | 143.0 | 16.6 | 50.8 | 33.0 |
| −1 1 3 | 3.0562 | 29.20 | 2 | 246.2 | 49.0 | 61.3 | 47.9 |
| 1 −3 0 | 3.0431 | 29.33 | 2 | 115.4 | 10.7 | 72.5 | 66.4 |
| 1 −1 3 | 3.0316 | 29.44 | 2 | 184.1 | 26.9 | 53.6 | 36.1 |
| −2 1 2 | 3.0283 | 29.47 | 2 | 229.7 | 41.8 | 49.9 | 31.2 |
| 2 1 −2 | 3.0272 | 29.48 | 2 | 256.1 | 51.9 | 62.4 | 48.7 |
| 1 3 0 | 3.0203 | 29.55 | 2 | 218.4 | 37.6 | 89.4 | 99.7 |
| 1 1 3 | 3.0034 | 29.72 | 2 | 228.5 | 40.6 | 67.1 | 55.5 |
| 2 −1 2 | 2.9830 | 29.93 | 2 | 230.8 | 40.8 | 64.8 | 51.1 |
| 2 1 2 | 2.9556 | 30.21 | 2 | 312.8 | 73.5 | 69.6 | 57.9 |
| −1 3 1 | 2.9200 | 30.59 | 2 | 155.6 | 17.7 | 11.4 | 1.5 |
| 1 3 −1 | 2.9185 | 30.61 | 2 | 163.3 | 19.5 | 14.3 | 2.4 |
| 1 3 1 | 2.8867 | 30.95 | 2 | 198.3 | 28.0 | 15.8 | 2.9 |
| 1 2 −3 | 2.7068 | 33.07 | 2 | 361.1 | 80.6 | 54.1 | 29.6 |
| −1 2 3 | 2.6878 | 33.31 | 2 | 318.9 | 61.9 | 44.7 | 19.9 |
| 1 −2 3 | 2.6855 | 33.34 | 2 | 405.7 | 100.0 | 47.0 | 22.0 |
| −2 2 2 | 2.6737 | 33.49 | 2 | 373.6 | 83.9 | 89.2 | 78.5 |
| 2 2 −2 | 2.6722 | 33.51 | 2 | 378.7 | 86.2 | 76.9 | 58.3 |
| 2 −2 2 | 2.6517 | 33.77 | 2 | 335.6 | 66.5 | 55.9 | 30.3 |
| 1 2 3 | 2.6465 | 33.84 | 2 | 341.7 | 68.6 | 49.8 | 24.0 |
| 1 3 −2 | 2.6411 | 33.91 | 2 | 258.8 | 39.2 | 61.1 | 36.0 |
| 1 −3 2 | 2.6362 | 33.98 | 2 | 273.5 | 43.6 | 67.7 | 44.0 |
| −1 3 2 | 2.6284 | 34.08 | 2 | 199.6 | 23.1 | 21.7 | 4.5 |
| 0 0 4 | 2.6231 | 34.16 | 2 | 388.9 | 87.1 | 39.2 | 14.6 |
| 2 2 2 | 2.6135 | 34.28 | 2 | 366.9 | 76.9 | 88.7 | 74.3 |
| 3 0 −1 | 2.5577 | 35.06 | 2 | 332.6 | 60.2 | 34.2 | 10.6 |
| 3 −1 0 | 2.5409 | 35.29 | 2 | 218.5 | 25.6 | 45.0 | 18.1 |
| 2 −3 0 | 2.5347 | 35.38 | 2 | 236.5 | 29.9 | 42.0 | 15.8 |
| 3 0 1 | 2.5309 | 35.44 | 2 | 338.7 | 61.0 | 28.5 | 7.2 |
| 3 1 0 | 2.5277 | 35.49 | 2 | 202.2 | 21.7 | 34.1 | 10.3 |
| 2 −1 3 | 2.5107 | 35.73 | 2 | 167.3 | 14.6 | 61.0 | 32.5 |
| 2 3 0 | 2.5086 | 35.76 | 2 | 178.7 | 16.6 | 11.4 | 1.1 |
| 2 1 3 | 2.4904 | 36.03 | 2 | 74.6 | 2.9 | 69.5 | 41.6 |
| −3 1 1 | 2.4800 | 36.19 | 2 | 17.4 | 0.2 | 48.5 | 20.1 |
| −2 3 1 | 2.4663 | 36.40 | 2 | 122.9 | 7.6 | 66.1 | 37.0 |
| 0 4 0 | 2.4640 | 36.43 | 2 | 289.3 | 41.9 | 5.8 | 0.3 |
| 2 −3 1 | 2.4614 | 36.47 | 2 | 140.5 | 9.8 | 71.8 | 43.5 |
| 2 3 −1 | 2.4533 | 36.60 | 2 | 188.3 | 17.6 | 93.5 | 73.2 |
| 3 1 1 | 2.4435 | 36.75 | 2 | 47.2 | 1.1 | 42.5 | 15.1 |
| 1 1 −4 | 2.4334 | 36.91 | 2 | 55.0 | 1.5 | 65.4 | 35.3 |
| 2 3 1 | 2.4266 | 37.02 | 2 | 158.6 | 12.2 | 74.3 | 45.3 |
| −1 1 4 | 2.4228 | 37.08 | 2 | 47.4 | 1.1 | 43.9 | 15.8 |
| 1 −1 4 | 2.4064 | 37.34 | 2 | 28.5 | 0.4 | 53.3 | 22.9 |
| 1 1 4 | 2.3888 | 37.62 | 2 | 55.1 | 1.4 | 48.3 | 18.6 |
| 2 2 −3 | 2.3321 | 38.57 | 2 | 65.2 | 1.9 | 62.3 | 29.5 |
| −2 2 3 | 2.3267 | 38.67 | 2 | 158.6 | 11.0 | 61.0 | 28.2 |
| 3 −2 0 | 2.3252 | 38.69 | 2 | 71.1 | 2.2 | 46.6 | 16.4 |
| 3 2 0 | 2.3050 | 39.05 | 2 | 150.5 | 9.7 | 59.0 | 26.0 |
| 2 −2 3 | 2.3050 | 39.05 | 2 | 125.0 | 6.7 | 75.6 | 42.6 |
| −1 4 1 | 2.2982 | 39.17 | 2 | 225.2 | 21.6 | 70.1 | 36.4 |
| −1 3 3 | 2.2919 | 39.28 | 2 | 128.5 | 7.0 | 54.1 | 21.5 |
| −2 3 2 | 2.2862 | 39.38 | 2 | 112.6 | 5.3 | 46.6 | 16.0 |
| 2 2 3 | 2.2738 | 39.60 | 2 | 150.3 | 9.4 | 58.4 | 24.7 |
| 3 −2 1 | 2.2636 | 39.79 | 2 | 131.5 | 7.1 | 53.4 | 20.5 |
| 3 2 −1 | 2.2636 | 39.79 | 2 | 133.4 | 7.3 | 64.7 | 30.2 |
| 0 4 −2 | 2.2415 | 40.20 | 2 | 32.6 | 0.4 | 58.4 | 24.2 |
| 1 2 −4 | 2.2415 | 40.20 | 2 | 132.3 | 7.0 | 46.1 | 15.0 |
| −1 2 4 | 2.2251 | 40.51 | 2 | 79.3 | 2.5 | 48.8 | 16.6 |
| 2 3 −3 | 2.0623 | 43.87 | 2 | 56.5 | 1.1 | 53.3 | 17.2 |
| 3 −3 0 | 2.0602 | 43.91 | 2 | 250.6 | 20.8 | 81.8 | 40.5 |
| −2 3 3 | 2.0567 | 43.99 | 2 | 101.8 | 3.4 | 58.4 | 20.6 |
| 2 −3 3 | 2.0481 | 44.18 | 2 | 157.8 | 8.1 | 78.8 | 37.1 |
| 3 3 0 | 2.0391 | 44.39 | 2 | 187.1 | 11.3 | 81.4 | 39.3 |
| 2 3 3 | 2.0154 | 44.94 | 2 | 66.2 | 1.4 | 68.0 | 26.9 |
| 1 1 −5 | 2.0006 | 45.29 | 2 | 153.9 | 7.3 | 65.7 | 24.7 |
| −1 1 5 | 1.9928 | 45.48 | 2 | 99.2 | 3.0 | 61.9 | 21.8 |
| 3 3 1 | 1.9922 | 45.49 | 2 | 142.5 | 6.2 | 54.2 | 16.7 |
| −1 3 4 | 1.9835 | 45.70 | 2 | 128.4 | 5.0 | 93.0 | 48.8 |
| 1 1 5 | 1.9695 | 46.05 | 2 | 95.2 | 2.7 | 67.9 | 25.7 |
| 1 3 4 | 1.9606 | 46.27 | 2 | 134.7 | 5.3 | 54.3 | 16.3 |
| 4 −1 0 | 1.9327 | 46.98 | 2 | 175.5 | 8.7 | 67.8 | 24.7 |
| 4 1 0 | 1.9249 | 47.18 | 2 | 188.3 | 10.0 | 57.1 | 17.4 |
| 3 3 −2 | 1.9172 | 47.38 | 2 | 136.7 | 5.2 | 55.5 | 16.4 |
| 1 −5 0 | 1.9169 | 47.39 | 2 | 242.7 | 16.4 | 112.2 | 66.7 |
| 1 5 0 | 1.9074 | 47.64 | 2 | 176.2 | 8.5 | 69.1 | 25.1 |
| −4 1 1 | 1.9074 | 47.64 | 2 | 139.1 | 5.3 | 59.3 | 18.5 |
| 4 1 1 | 1.8851 | 48.24 | 2 | 114.4 | 3.5 | 57.5 | 17.0 |
| 1 5 −1 | 1.8826 | 48.30 | 2 | 163.7 | 7.1 | 54.3 | 15.1 |
| 0 4 −4 | 1.8077 | 50.44 | 2 | 160.7 | 6.2 | 59.0 | 16.6 |
| 1 5 −2 | 1.8031 | 50.58 | 2 | 126.0 | 3.8 | 67.5 | 21.6 |
| 1 5 2 | 1.7823 | 51.21 | 2 | 147.2 | 5.1 | 57.4 | 15.3 |
| 0 0 6 | 1.7487 | 52.27 | 2 | 435.6 | 42.2 | 149.0 | 100.0 |
| 0 1 −6 | 1.7257 | 53.02 | 2 | 106.7 | 2.4 | 67.1 | 19.8 |
| 4 −2 2 | 1.7221 | 53.14 | 2 | 153.5 | 5.0 | 61.2 | 16.4 |
| 4 1 −3 | 1.7041 | 53.75 | 2 | 132.8 | 3.7 | 66.9 | 19.2 |
| 3 0 −5 | 1.6567 | 55.42 | 2 | 362.6 | 25.6 | 95.9 | 37.7 |
| 0 2 −6 | 1.6548 | 55.48 | 2 | 258.6 | 13.0 | 79.1 | 25.6 |
| 0 2 6 | 1.6413 | 55.98 | 2 | 204.5 | 8.0 | 81.3 | 26.6 |
| −3 1 5 | 1.6328 | 56.30 | 2 | 180.4 | 6.1 | 78.2 | 24.5 |
| 3 0 5 | 1.6208 | 56.75 | 2 | 420.4 | 32.6 | 122.5 | 59.3 |
| 2 0 −6 | 1.6114 | 57.11 | 2 | 197.8 | 7.1 | 71.3 | 19.8 |
| 1 −6 1 | 1.5947 | 57.77 | 2 | 192.4 | 6.6 | 68.6 | 18.1 |
| 2 0 6 | 1.5848 | 58.16 | 2 | 164.7 | 4.7 | 73.6 | 20.6 |
| 3 −5 0 | 1.5837 | 58.21 | 2 | 303.7 | 16.1 | 118.1 | 52.9 |
| 1 −4 5 | 1.5722 | 58.67 | 2 | 119.1 | 2.4 | 67.5 | 17.1 |
| 3 5 0 | 1.5678 | 58.86 | 2 | 308.5 | 16.2 | 108.0 | 43.5 |
| −3 5 1 | 1.5667 | 58.90 | 2 | 208.5 | 7.4 | 84.5 | 26.6 |
| −1 4 5 | 1.5633 | 59.04 | 2 | 231.0 | 9.0 | 92.0 | 31.5 |
| 1 4 5 | 1.5489 | 59.64 | 2 | 182.1 | 5.5 | 80.9 | 23.9 |
| 3 2 5 | 1.5322 | 60.36 | 2 | 94.8 | 1.4 | 67.3 | 16.3 |
| 4 3 3 | 1.4991 | 61.84 | 2 | 302.2 | 13.9 | 68.0 | 16.0 |
| 5 0 2 | 1.4979 | 61.89 | 2 | 58.4 | 0.5 | 68.3 | 16.1 |
| 5 2 0 | 1.4944 | 62.06 | 2 | 150.4 | 3.4 | 67.3 | 15.6 |
| 2 4 −5 | 1.4938 | 62.08 | 2 | 159.3 | 3.8 | 88.5 | 27.0 |
| −5 2 1 | 1.4920 | 62.17 | 2 | 86.7 | 1.1 | 71.8 | 17.7 |
| 2 −4 5 | 1.4831 | 62.58 | 2 | 136.5 | 2.8 | 70.0 | 16.7 |
| 0 6 3 | 1.4794 | 62.75 | 2 | 187.2 | 5.2 | 66.8 | 15.1 |
| 1 0 −7 | 1.4785 | 62.80 | 2 | 44.6 | 0.3 | 75.3 | 19.2 |
| 5 1 2 | 1.4779 | 62.83 | 2 | 175.8 | 4.5 | 77.3 | 20.2 |
| 1 6 −3 | 1.4681 | 63.29 | 2 | 212.9 | 6.6 | 105.6 | 37.3 |
| 1 0 7 | 1.4664 | 63.38 | 2 | 180.2 | 4.7 | 121.6 | 49.4 |
| −1 1 7 | 1.4598 | 63.70 | 2 | 218.0 | 6.8 | 72.9 | 17.6 |
| −1 6 3 | 1.4590 | 63.74 | 2 | 144.6 | 3.0 | 73.9 | 18.1 |
| 3 1 −6 | 1.4552 | 63.92 | 2 | 176.3 | 4.4 | 67.9 | 15.2 |
| 1 6 3 | 1.4490 | 64.23 | 2 | 246.9 | 8.5 | 116.4 | 44.4 |
| 5 0 −3 | 1.4471 | 64.32 | 2 | 216.5 | 6.5 | 85.8 | 24.0 |
| 3 5 −3 | 1.4435 | 64.50 | 2 | 95.4 | 1.3 | 73.2 | 17.4 |
| 5 0 3 | 1.4230 | 65.54 | 2 | 162.6 | 3.5 | 81.3 | 21.1 |
| 1 −2 7 | 1.4112 | 66.17 | 2 | 220.4 | 6.4 | 74.1 | 17.2 |
| 0 6 −4 | 1.4004 | 66.74 | 2 | 142.9 | 2.6 | 89.4 | 24.8 |
| 1 2 7 | 1.3999 | 66.77 | 2 | 142.6 | 2.6 | 71.6 | 15.9 |
| 3 −6 0 | 1.3988 | 66.83 | 2 | 123.1 | 2.0 | 82.3 | 21.0 |
| 3 6 0 | 1.3856 | 67.55 | 2 | 120.4 | 1.8 | 75.4 | 17.4 |
| 0 6 4 | 1.3841 | 67.63 | 2 | 159.5 | 3.2 | 76.8 | 18.0 |
| 2 −5 5 | 1.3540 | 69.35 | 2 | 185.7 | 4.1 | 81.8 | 19.7 |
| −3 6 2 | 1.3518 | 69.48 | 2 | 188.9 | 4.2 | 83.3 | 20.4 |
| 3 −6 2 | 1.3513 | 69.51 | 2 | 185.9 | 4.1 | 90.6 | 24.1 |
| 3 6 −2 | 1.3472 | 69.75 | 2 | 186.8 | 4.1 | 79.9 | 18.6 |
| 1 7 −2 | 1.3433 | 69.98 | 2 | 257.1 | 7.7 | 83.8 | 20.4 |

### Limits

As a test, six supercells were drawn from the harmonic phonons' own distribution of displacements, with zero-point motion. This is the rms force that the harmonic constants miss in them, as a share of the whole, at the first of 100, 300 and 600 K where it passes 40%. The test's supercell is smaller than the phonons', and has harmonic constants of its own. A large share need not shift an element's mean frequency much.

| T (K) | All atoms of S17 | O | Zn | As | Ag |
| --- | --- | --- | --- | --- | --- |
| 300 | 25% | 26% | 33% | 20% | 47% |

Texture, absorption, anomalous scattering and diffuse scattering are left out. For Ag in S17 47% of the rms force isn't harmonic at 300 K, so that element's motion is rough from there. No separate long-range electric term is added to the phonons, so the splitting of longitudinal from transverse optical modes is missing at Γ and rough near it.

## Local structure and the atoms' vibrations of polymorph S17

The phonons here are calculated in the learned interatomic potential that was used for the structure search.

Total scattering and X-ray absorption fine structure see distances between atoms, blurred by vibration. Neighbours tend to move together, so the blur is less than their separate motions would give. For two atoms joined by the unit vector d, the mean square relative displacement is σ² = d·U₁·d + d·U₂·d − 2⟨(d·u₁)(d·u₂)⟩, where U is an atom's own mean square displacement and the last term is summed over all the phonons with their phases.

### Polymorph S17

The phonons are the learned potential's, from a supercell of 3136 atoms and a mesh of 8×6×6 wave vectors. Distances are those of its static structure, with no thermal expansion.

#### Near contacts

Each row is a set of contacts that symmetry makes equal, in the first shell of its two elements. Two elements are listed if their shortest distance is within 1.25 times the larger of their nearest-neighbour distances. A shell ends at the widest gap in their distances that begins within 1.35 times the shortest. σ² is in Å². The last column is the share of the two atoms' separate motion at 300 K that their moving together removes.

| Pair | Length (Å) | In the primitive cell | σ² at 20 K | σ² at 100 K | σ² at 200 K | σ² at 300 K | σ² at 450 K | σ² at 600 K | Correlation |
| --- | --- | --- | --- | --- | --- | --- | --- | --- | --- |
| Zn–O | 1.889 | 1 | 0.0023 | 0.0023 | 0.0026 | 0.0030 | 0.0037 | 0.0046 | 79% |
| Zn–O | 1.915 | 1 | 0.0025 | 0.0025 | 0.0028 | 0.0033 | 0.0042 | 0.0053 | 76% |
| Zn–O | 1.920 | 1 | 0.0025 | 0.0026 | 0.0029 | 0.0034 | 0.0044 | 0.0054 | 78% |
| Zn–O | 1.923 | 1 | 0.0024 | 0.0026 | 0.0030 | 0.0037 | 0.0048 | 0.0060 | 75% |
| Zn–O | 1.927 | 1 | 0.0027 | 0.0027 | 0.0030 | 0.0035 | 0.0045 | 0.0057 | 81% |
| Zn–O | 1.931 | 1 | 0.0025 | 0.0026 | 0.0029 | 0.0035 | 0.0045 | 0.0056 | 77% |
| Zn–O | 1.937 | 1 | 0.0026 | 0.0027 | 0.0031 | 0.0037 | 0.0048 | 0.0060 | 74% |
| Zn–O | 1.940 | 1 | 0.0026 | 0.0027 | 0.0031 | 0.0037 | 0.0049 | 0.0061 | 75% |
| Zn–O | 1.957 | 1 | 0.0029 | 0.0030 | 0.0034 | 0.0040 | 0.0053 | 0.0066 | 79% |
| Zn–O | 1.960 | 1 | 0.0028 | 0.0029 | 0.0033 | 0.0040 | 0.0052 | 0.0065 | 78% |
| Zn–O | 1.961 | 1 | 0.0027 | 0.0029 | 0.0033 | 0.0040 | 0.0053 | 0.0067 | 73% |
| Zn–O | 1.962 | 1 | 0.0028 | 0.0029 | 0.0034 | 0.0041 | 0.0053 | 0.0067 | 74% |
| Zn–O | 1.964 | 1 | 0.0028 | 0.0029 | 0.0033 | 0.0040 | 0.0053 | 0.0067 | 76% |
| Zn–O | 1.964 | 1 | 0.0029 | 0.0030 | 0.0034 | 0.0042 | 0.0055 | 0.0069 | 77% |
| Zn–O | 1.967 | 1 | 0.0029 | 0.0030 | 0.0035 | 0.0042 | 0.0055 | 0.0070 | 75% |
| Zn–O | 1.967 | 1 | 0.0028 | 0.0029 | 0.0034 | 0.0041 | 0.0055 | 0.0069 | 75% |
| Zn–O | 1.971 | 1 | 0.0028 | 0.0029 | 0.0034 | 0.0041 | 0.0055 | 0.0069 | 74% |
| Zn–O | 1.973 | 1 | 0.0030 | 0.0031 | 0.0035 | 0.0042 | 0.0056 | 0.0070 | 73% |
| Zn–O | 1.978 | 1 | 0.0030 | 0.0031 | 0.0036 | 0.0044 | 0.0059 | 0.0075 | 72% |
| Zn–O | 1.978 | 1 | 0.0029 | 0.0030 | 0.0035 | 0.0043 | 0.0056 | 0.0071 | 72% |
| Zn–O | 1.979 | 1 | 0.0029 | 0.0030 | 0.0036 | 0.0044 | 0.0058 | 0.0074 | 77% |
| Zn–O | 1.980 | 1 | 0.0029 | 0.0031 | 0.0037 | 0.0046 | 0.0062 | 0.0079 | 71% |
| Zn–O | 1.991 | 1 | 0.0030 | 0.0032 | 0.0037 | 0.0046 | 0.0061 | 0.0077 | 73% |
| Zn–O | 1.993 | 1 | 0.0030 | 0.0031 | 0.0036 | 0.0045 | 0.0059 | 0.0075 | 72% |
| Zn–O | 1.994 | 1 | 0.0030 | 0.0032 | 0.0037 | 0.0046 | 0.0062 | 0.0078 | 74% |
| Zn–O | 1.999 | 1 | 0.0031 | 0.0033 | 0.0039 | 0.0049 | 0.0065 | 0.0083 | 72% |
| Zn–O | 2.001 | 1 | 0.0031 | 0.0033 | 0.0038 | 0.0047 | 0.0064 | 0.0081 | 74% |
| Zn–O | 2.002 | 1 | 0.0030 | 0.0032 | 0.0040 | 0.0050 | 0.0067 | 0.0085 | 75% |
| Zn–O | 2.004 | 1 | 0.0031 | 0.0033 | 0.0040 | 0.0050 | 0.0067 | 0.0086 | 69% |
| Zn–O | 2.014 | 1 | 0.0032 | 0.0033 | 0.0040 | 0.0049 | 0.0066 | 0.0085 | 71% |
| Zn–O | 2.020 | 1 | 0.0033 | 0.0035 | 0.0041 | 0.0052 | 0.0070 | 0.0089 | 71% |
| Zn–O | 2.024 | 1 | 0.0032 | 0.0035 | 0.0044 | 0.0055 | 0.0076 | 0.0097 | 69% |
| Zn–O | 2.025 | 1 | 0.0033 | 0.0035 | 0.0042 | 0.0053 | 0.0072 | 0.0092 | 73% |
| Zn–O | 2.027 | 1 | 0.0033 | 0.0035 | 0.0042 | 0.0053 | 0.0071 | 0.0091 | 72% |
| Zn–O | 2.031 | 1 | 0.0036 | 0.0039 | 0.0049 | 0.0063 | 0.0087 | 0.0112 | 69% |
| Zn–O | 2.032 | 1 | 0.0032 | 0.0038 | 0.0053 | 0.0071 | 0.0099 | 0.0129 | 76% |
| Zn–O | 2.039 | 1 | 0.0033 | 0.0039 | 0.0053 | 0.0069 | 0.0097 | 0.0125 | 73% |
| Zn–O | 2.047 | 1 | 0.0033 | 0.0036 | 0.0047 | 0.0060 | 0.0083 | 0.0107 | 65% |
| Zn–O | 2.056 | 1 | 0.0034 | 0.0040 | 0.0054 | 0.0071 | 0.0100 | 0.0129 | 70% |
| Zn–O | 2.073 | 1 | 0.0037 | 0.0041 | 0.0055 | 0.0072 | 0.0101 | 0.0130 | 67% |
| Zn–O | 2.079 | 1 | 0.0036 | 0.0042 | 0.0059 | 0.0079 | 0.0111 | 0.0144 | 64% |
| Zn–O | 2.091 | 1 | 0.0038 | 0.0047 | 0.0067 | 0.0090 | 0.0127 | 0.0166 | 65% |
| Zn–O | 2.096 | 1 | 0.0038 | 0.0043 | 0.0057 | 0.0074 | 0.0103 | 0.0134 | 60% |
| Zn–O | 2.120 | 1 | 0.0041 | 0.0050 | 0.0072 | 0.0097 | 0.0139 | 0.0181 | 64% |
| Zn–O | 2.139 | 1 | 0.0040 | 0.0053 | 0.0081 | 0.0112 | 0.0160 | 0.0210 | 50% |
| Zn–O | 2.176 | 1 | 0.0044 | 0.0057 | 0.0085 | 0.0117 | 0.0168 | 0.0221 | 45% |
| Zn–O | 2.176 | 1 | 0.0049 | 0.0065 | 0.0100 | 0.0139 | 0.0201 | 0.0264 | 48% |
| Zn–O | 2.181 | 1 | 0.0052 | 0.0063 | 0.0092 | 0.0126 | 0.0181 | 0.0237 | 32% |
| Zn–O | 2.205 | 1 | 0.0046 | 0.0062 | 0.0097 | 0.0135 | 0.0195 | 0.0256 | 41% |
| Zn–O | 2.281 | 1 | 0.0059 | 0.0079 | 0.0124 | 0.0175 | 0.0254 | 0.0334 | 23% |
| Zn–O | 2.304 | 1 | 0.0059 | 0.0093 | 0.0155 | 0.0221 | 0.0324 | 0.0428 | 13% |
| Zn–O | 2.307 | 1 | 0.0063 | 0.0096 | 0.0158 | 0.0226 | 0.0331 | 0.0437 | 14% |
| Zn–O | 2.309 | 1 | 0.0065 | 0.0110 | 0.0188 | 0.0271 | 0.0399 | 0.0528 | 2% |
| Zn–O | 2.315 | 1 | 0.0060 | 0.0090 | 0.0148 | 0.0212 | 0.0309 | 0.0409 | 16% |
| Zn–O | 2.333 | 1 | 0.0063 | 0.0090 | 0.0145 | 0.0207 | 0.0302 | 0.0398 | 13% |
| Zn–O | 2.340 | 1 | 0.0063 | 0.0097 | 0.0162 | 0.0232 | 0.0340 | 0.0449 | 8% |
| Zn–O | 2.341 | 1 | 0.0058 | 0.0086 | 0.0141 | 0.0200 | 0.0292 | 0.0386 | 12% |
| Zn–O | 2.384 | 1 | 0.0072 | 0.0121 | 0.0206 | 0.0298 | 0.0439 | 0.0581 | −4% |
| Zn–O | 2.393 | 1 | 0.0079 | 0.0141 | 0.0247 | 0.0359 | 0.0531 | 0.0704 | −15% |
| As–O | 1.666 | 1 | 0.0015 | 0.0015 | 0.0015 | 0.0016 | 0.0017 | 0.0020 | 89% |
| As–O | 1.670 | 1 | 0.0015 | 0.0015 | 0.0015 | 0.0016 | 0.0018 | 0.0020 | 92% |
| As–O | 1.671 | 1 | 0.0015 | 0.0015 | 0.0015 | 0.0016 | 0.0018 | 0.0021 | 93% |
| As–O | 1.673 | 1 | 0.0015 | 0.0015 | 0.0015 | 0.0016 | 0.0017 | 0.0020 | 88% |
| As–O | 1.673 | 1 | 0.0015 | 0.0015 | 0.0015 | 0.0016 | 0.0018 | 0.0020 | 88% |
| As–O | 1.675 | 1 | 0.0015 | 0.0015 | 0.0016 | 0.0016 | 0.0018 | 0.0021 | 89% |
| As–O | 1.675 | 1 | 0.0015 | 0.0015 | 0.0015 | 0.0016 | 0.0018 | 0.0021 | 91% |
| As–O | 1.678 | 1 | 0.0015 | 0.0015 | 0.0015 | 0.0016 | 0.0018 | 0.0021 | 91% |
| As–O | 1.678 | 1 | 0.0015 | 0.0015 | 0.0015 | 0.0016 | 0.0018 | 0.0020 | 90% |
| As–O | 1.679 | 1 | 0.0015 | 0.0015 | 0.0016 | 0.0016 | 0.0018 | 0.0021 | 88% |
| As–O | 1.679 | 1 | 0.0015 | 0.0015 | 0.0016 | 0.0016 | 0.0018 | 0.0021 | 87% |
| As–O | 1.680 | 1 | 0.0015 | 0.0015 | 0.0016 | 0.0016 | 0.0018 | 0.0021 | 88% |
| As–O | 1.680 | 1 | 0.0015 | 0.0015 | 0.0016 | 0.0016 | 0.0018 | 0.0021 | 87% |
| As–O | 1.681 | 1 | 0.0015 | 0.0015 | 0.0016 | 0.0017 | 0.0019 | 0.0021 | 87% |
| As–O | 1.681 | 1 | 0.0015 | 0.0015 | 0.0016 | 0.0016 | 0.0018 | 0.0021 | 90% |
| As–O | 1.682 | 1 | 0.0016 | 0.0016 | 0.0016 | 0.0017 | 0.0019 | 0.0022 | 88% |
| As–O | 1.682 | 1 | 0.0015 | 0.0015 | 0.0016 | 0.0016 | 0.0018 | 0.0021 | 88% |
| As–O | 1.684 | 1 | 0.0015 | 0.0015 | 0.0015 | 0.0016 | 0.0018 | 0.0021 | 89% |
| As–O | 1.686 | 1 | 0.0016 | 0.0016 | 0.0016 | 0.0017 | 0.0019 | 0.0022 | 90% |
| As–O | 1.687 | 1 | 0.0016 | 0.0016 | 0.0016 | 0.0017 | 0.0019 | 0.0022 | 89% |
| As–O | 1.688 | 1 | 0.0016 | 0.0016 | 0.0016 | 0.0017 | 0.0019 | 0.0022 | 89% |
| As–O | 1.691 | 1 | 0.0016 | 0.0016 | 0.0016 | 0.0017 | 0.0019 | 0.0022 | 88% |
| As–O | 1.692 | 1 | 0.0016 | 0.0016 | 0.0016 | 0.0017 | 0.0019 | 0.0022 | 88% |
| As–O | 1.693 | 1 | 0.0016 | 0.0016 | 0.0016 | 0.0017 | 0.0019 | 0.0022 | 86% |
| As–O | 1.697 | 1 | 0.0016 | 0.0016 | 0.0016 | 0.0017 | 0.0019 | 0.0022 | 89% |
| As–O | 1.698 | 1 | 0.0016 | 0.0016 | 0.0016 | 0.0017 | 0.0020 | 0.0023 | 89% |
| As–O | 1.698 | 1 | 0.0016 | 0.0016 | 0.0017 | 0.0017 | 0.0020 | 0.0023 | 87% |
| As–O | 1.698 | 1 | 0.0016 | 0.0016 | 0.0016 | 0.0017 | 0.0019 | 0.0022 | 89% |
| As–O | 1.704 | 1 | 0.0016 | 0.0016 | 0.0017 | 0.0017 | 0.0020 | 0.0023 | 88% |
| As–O | 1.707 | 1 | 0.0017 | 0.0017 | 0.0017 | 0.0018 | 0.0021 | 0.0024 | 88% |
| As–O | 1.710 | 1 | 0.0016 | 0.0016 | 0.0017 | 0.0018 | 0.0020 | 0.0024 | 89% |
| As–O | 1.714 | 1 | 0.0017 | 0.0017 | 0.0018 | 0.0019 | 0.0021 | 0.0025 | 88% |
| Ag–O | 2.277 | 1 | 0.0036 | 0.0040 | 0.0051 | 0.0067 | 0.0093 | 0.0120 | 67% |
| Ag–O | 2.288 | 1 | 0.0040 | 0.0051 | 0.0072 | 0.0098 | 0.0140 | 0.0183 | 78% |
| Ag–O | 2.303 | 1 | 0.0039 | 0.0045 | 0.0061 | 0.0082 | 0.0116 | 0.0150 | 71% |
| Ag–O | 2.303 | 1 | 0.0035 | 0.0041 | 0.0058 | 0.0078 | 0.0110 | 0.0143 | 76% |
| Ag–O | 2.309 | 1 | 0.0040 | 0.0054 | 0.0081 | 0.0111 | 0.0159 | 0.0209 | 62% |
| Ag–O | 2.323 | 1 | 0.0038 | 0.0051 | 0.0078 | 0.0108 | 0.0155 | 0.0203 | 58% |
| Ag–O | 2.332 | 1 | 0.0035 | 0.0041 | 0.0057 | 0.0076 | 0.0106 | 0.0138 | 61% |
| Ag–O | 2.343 | 1 | 0.0038 | 0.0046 | 0.0066 | 0.0089 | 0.0127 | 0.0166 | 64% |
| Ag–O | 2.352 | 1 | 0.0039 | 0.0054 | 0.0084 | 0.0116 | 0.0168 | 0.0220 | 52% |
| Ag–O | 2.356 | 1 | 0.0042 | 0.0050 | 0.0071 | 0.0096 | 0.0137 | 0.0179 | 63% |
| Ag–O | 2.381 | 1 | 0.0043 | 0.0054 | 0.0081 | 0.0111 | 0.0160 | 0.0210 | 57% |
| Ag–O | 2.386 | 1 | 0.0052 | 0.0073 | 0.0115 | 0.0163 | 0.0237 | 0.0312 | 66% |
| Ag–O | 2.391 | 1 | 0.0050 | 0.0070 | 0.0110 | 0.0155 | 0.0225 | 0.0296 | 74% |
| Ag–O | 2.393 | 1 | 0.0041 | 0.0057 | 0.0090 | 0.0126 | 0.0182 | 0.0239 | 49% |
| Ag–O | 2.400 | 1 | 0.0042 | 0.0057 | 0.0088 | 0.0123 | 0.0177 | 0.0233 | 52% |
| Ag–O | 2.417 | 1 | 0.0048 | 0.0060 | 0.0090 | 0.0124 | 0.0178 | 0.0234 | 45% |
| Ag–O | 2.418 | 1 | 0.0048 | 0.0068 | 0.0107 | 0.0150 | 0.0218 | 0.0287 | 52% |
| Ag–O | 2.426 | 1 | 0.0042 | 0.0056 | 0.0086 | 0.0120 | 0.0173 | 0.0228 | 56% |
| Ag–O | 2.444 | 1 | 0.0049 | 0.0062 | 0.0093 | 0.0129 | 0.0186 | 0.0245 | 53% |
| Ag–O | 2.458 | 1 | 0.0044 | 0.0061 | 0.0095 | 0.0133 | 0.0193 | 0.0253 | 43% |
| Ag–O | 2.488 | 1 | 0.0049 | 0.0077 | 0.0128 | 0.0182 | 0.0266 | 0.0352 | 37% |
| Ag–O | 2.520 | 1 | 0.0058 | 0.0095 | 0.0159 | 0.0229 | 0.0335 | 0.0444 | 37% |
| Ag–O | 2.525 | 1 | 0.0058 | 0.0100 | 0.0169 | 0.0243 | 0.0357 | 0.0472 | 51% |
| Ag–O | 2.532 | 1 | 0.0057 | 0.0073 | 0.0113 | 0.0158 | 0.0229 | 0.0302 | 55% |
| Ag–O | 2.536 | 1 | 0.0060 | 0.0099 | 0.0166 | 0.0239 | 0.0351 | 0.0464 | 24% |
| Ag–O | 2.546 | 1 | 0.0070 | 0.0116 | 0.0199 | 0.0287 | 0.0423 | 0.0560 | 22% |
| Ag–O | 2.549 | 1 | 0.0074 | 0.0110 | 0.0184 | 0.0265 | 0.0389 | 0.0515 | 50% |
| Ag–O | 2.563 | 1 | 0.0058 | 0.0082 | 0.0130 | 0.0185 | 0.0269 | 0.0355 | 41% |
| Ag–O | 2.567 | 1 | 0.0048 | 0.0080 | 0.0135 | 0.0193 | 0.0283 | 0.0374 | 27% |
| Ag–O | 2.568 | 1 | 0.0070 | 0.0115 | 0.0196 | 0.0284 | 0.0418 | 0.0554 | 41% |
| Ag–O | 2.590 | 1 | 0.0064 | 0.0114 | 0.0197 | 0.0284 | 0.0419 | 0.0555 | 18% |
| Ag–O | 2.593 | 1 | 0.0060 | 0.0090 | 0.0148 | 0.0211 | 0.0308 | 0.0407 | 30% |
| Ag–O | 2.671 | 1 | 0.0052 | 0.0096 | 0.0168 | 0.0242 | 0.0357 | 0.0472 | 19% |
| Ag–O | 2.688 | 1 | 0.0091 | 0.0234 | 0.0438 | 0.0647 | 0.0963 | 0.1280 | 21% |
| Ag–O | 2.691 | 1 | 0.0070 | 0.0119 | 0.0205 | 0.0297 | 0.0438 | 0.0581 | 30% |
| Ag–O | 2.693 | 1 | 0.0075 | 0.0130 | 0.0225 | 0.0326 | 0.0481 | 0.0638 | 30% |
| Ag–O | 2.700 | 1 | 0.0054 | 0.0102 | 0.0178 | 0.0258 | 0.0380 | 0.0504 | 14% |
| Ag–O | 2.703 | 1 | 0.0073 | 0.0130 | 0.0226 | 0.0328 | 0.0484 | 0.0642 | 6% |
| Ag–O | 2.712 | 1 | 0.0076 | 0.0136 | 0.0237 | 0.0345 | 0.0509 | 0.0675 | 10% |
| Ag–O | 2.741 | 1 | 0.0059 | 0.0115 | 0.0203 | 0.0296 | 0.0437 | 0.0579 | 15% |
| Ag–O | 2.754 | 1 | 0.0066 | 0.0120 | 0.0210 | 0.0304 | 0.0449 | 0.0595 | 14% |
| Zn–Ag | 2.785 | 1 | 0.0045 | 0.0109 | 0.0205 | 0.0303 | 0.0452 | 0.0602 | 43% |
| Ag–Ag | 2.779 | 1 | 0.0027 | 0.0041 | 0.0073 | 0.0106 | 0.0157 | 0.0208 | 70% |
| Ag–Ag | 2.809 | 1 | 0.0030 | 0.0050 | 0.0089 | 0.0131 | 0.0194 | 0.0258 | 71% |
| Ag–Ag | 2.885 | 1 | 0.0034 | 0.0061 | 0.0111 | 0.0164 | 0.0244 | 0.0324 | 63% |
| Ag–Ag | 3.470 | 1 | 0.0045 | 0.0104 | 0.0197 | 0.0293 | 0.0438 | 0.0583 | 43% |
| Ag–Ag | 3.520 | 1 | 0.0086 | 0.0286 | 0.0561 | 0.0839 | 0.1256 | 0.1674 | 10% |
| Ag–Ag | 3.533 | 1 | 0.0043 | 0.0100 | 0.0190 | 0.0281 | 0.0420 | 0.0559 | 17% |
| Ag–Ag | 3.572 | 1 | 0.0050 | 0.0134 | 0.0258 | 0.0383 | 0.0573 | 0.0763 | 33% |
| Ag–Ag | 3.618 | 1 | 0.0039 | 0.0083 | 0.0156 | 0.0231 | 0.0344 | 0.0457 | 37% |
| Ag–Ag | 3.705 | 1 | 0.0056 | 0.0150 | 0.0289 | 0.0431 | 0.0644 | 0.0857 | 16% |

Where a shell is narrow, a measurement sees its thermal σ² and the static variance of its lengths added together. By kind, and split at any gap of over 0.2 Å, these are:

| Pair | Contacts in the primitive cell | Mean length (Å) | Static variance (Å²) | Thermal σ² at 20 K (Å²) | At 300 K | Range of lengths (Å) | Range of σ² at 300 K |
| --- | --- | --- | --- | --- | --- | --- | --- |
| Zn–O | 59 | 2.066 | 0.0191 | 0.0037 | 0.0089 | 1.889 to 2.393 | 0.0030 to 0.0359 |
| As–O | 32 | 1.686 | 0.0001 | 0.0016 | 0.0017 | 1.666 to 1.714 | 0.0016 to 0.0019 |
| Ag–O | 41 | 2.493 | 0.0206 | 0.0053 | 0.0197 | 2.277 to 2.754 | 0.0067 to 0.0647 |
| Zn–Ag | 1 | 2.785 | 0.0000 | 0.0045 | 0.0303 | 2.785 to 2.785 | 0.0303 to 0.0303 |
| Ag–Ag from 2.78 Å | 3 | 2.824 | 0.0020 | 0.0030 | 0.0134 | 2.779 to 2.885 | 0.0106 to 0.0164 |
| Ag–Ag from 3.47 Å | 6 | 3.570 | 0.0057 | 0.0053 | 0.0410 | 3.470 to 3.705 | 0.0231 to 0.0839 |

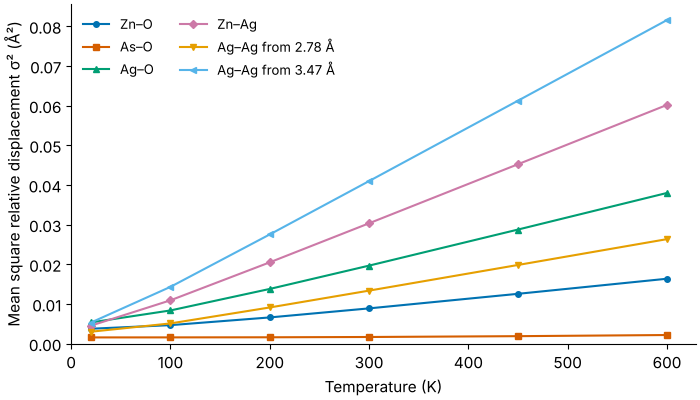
The mean σ² of each kind of near contact in S17. A stiff bond has a small value that rises slowly.

#### Pair distribution

Every pair within 13.5 Å adds a Gaussian of variance σ² at its distance. With ρᵢⱼ(r) the pairs of two elements per Å and per atom, each counted from both of its atoms, ρ the atoms per Å³ and w an element's weight, G(r) = Σ wᵢ·wⱼ·ρᵢⱼ(r)/(⟨w⟩²·r) − 4πr·ρ. Here ρ = 1/12.585. For X-rays w is taken as the atomic number, and for neutrons it is the natural element's scattering length in pymatgen's table. At 300 K, in 1/Å²:

| r (Å) | X-rays | neutrons |
| --- | --- | --- |
| 1.20 | −1.20 | −1.20 |
| 1.30 | −1.30 | −1.30 |
| 1.40 | −1.40 | −1.40 |
| 1.50 | −1.50 | −1.50 |
| 1.60 | −1.11 | −0.78 |
| 1.70 | 1.69 | 4.02 |
| 1.80 | −1.58 | −1.44 |
| 1.90 | −0.63 | 0.13 |
| 2.00 | −0.06 | 1.11 |
| 2.10 | −1.11 | −0.55 |
| 2.20 | −1.37 | −1.08 |
| 2.30 | −1.09 | −0.84 |
| 2.40 | −1.13 | −0.93 |
| 2.50 | −1.45 | −1.26 |
| 2.60 | −1.55 | −0.91 |
| 2.70 | −1.12 | 0.77 |
| 2.80 | −0.63 | 1.13 |
| 2.90 | −0.31 | 0.42 |
| 3.00 | 0.47 | 0.38 |
| 3.10 | 1.82 | 0.81 |
| 3.20 | 2.26 | 0.83 |
| 3.30 | 2.24 | 0.65 |
| 3.40 | 2.28 | 0.52 |
| 3.50 | 2.32 | 0.39 |
| 3.60 | 2.16 | 0.23 |
| 3.70 | 1.58 | 0.06 |
| 3.80 | 0.68 | −0.19 |
| 3.90 | 0.08 | −0.38 |
| 4.00 | −0.15 | −0.36 |
| 4.10 | −0.36 | −0.16 |
| 4.20 | −0.61 | 0.07 |
| 4.30 | −0.86 | 0.12 |
| 4.40 | −1.04 | 0.04 |
| 4.50 | −1.10 | −0.11 |
| 4.60 | −1.24 | −0.37 |
| 4.70 | −1.38 | −0.48 |
| 4.80 | −1.33 | −0.33 |
| 4.90 | −1.18 | −0.14 |
| 5.00 | −1.07 | −0.10 |
| 5.10 | −0.97 | −0.19 |
| 5.20 | −0.80 | −0.28 |
| 5.30 | −0.44 | −0.32 |
| 5.40 | 0.16 | −0.18 |
| 5.50 | 0.72 | 0.10 |
| 5.60 | 1.03 | 0.23 |
| 5.70 | 1.11 | 0.04 |
| 5.80 | 1.07 | −0.17 |
| 5.90 | 1.08 | −0.13 |
| 6.00 | 0.87 | −0.05 |
| 6.10 | 0.55 | 0.02 |
| 6.20 | 0.33 | 0.16 |
| 6.30 | 0.32 | 0.35 |
| 6.40 | 0.52 | 0.52 |
| 6.50 | 0.69 | 0.57 |
| 6.60 | 0.63 | 0.43 |
| 6.70 | 0.39 | 0.26 |
| 6.80 | 0.09 | 0.13 |
| 6.90 | −0.38 | −0.08 |
| 7.00 | −0.87 | −0.29 |
| 7.10 | −0.96 | −0.25 |
| 7.20 | −0.78 | −0.05 |
| 7.30 | −0.73 | 0.01 |
| 7.40 | −0.82 | −0.06 |
| 7.50 | −0.95 | −0.18 |
| 7.60 | −1.01 | −0.28 |
| 7.70 | −0.63 | −0.12 |
| 7.80 | 0.12 | 0.31 |
| 7.90 | 0.61 | 0.57 |
| 8.00 | 0.59 | 0.42 |

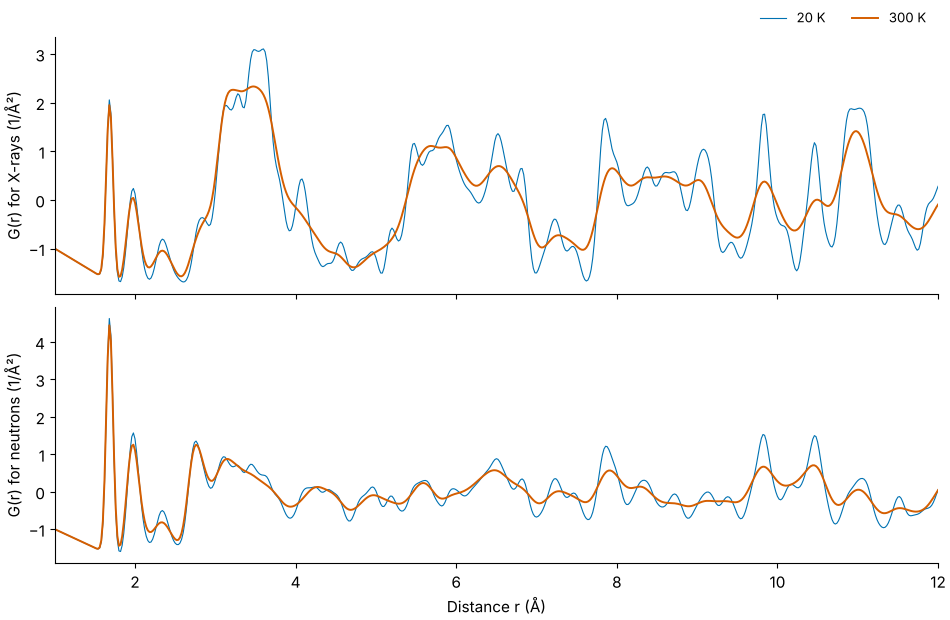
The reduced pair distribution function of S17 at 20 and 300 K, weighted for X-rays and for neutrons. The peaks' widths come from harmonic vibration alone, with no instrument's blur.

#### Kinetic energies and isotopes

An atom's kinetic energy K is half of its share of every mode's energy, and its mean force constant is its mass times its mean square angular frequency. K exceeds the classical 3kT/2 by an amount that, when hot, goes as the force constant over the mass, so among one element's sites the stiffest draws the heavy isotopes most. Modes too soft to count elsewhere are given their classical energy here. For a nominal isotope one unit heavier than the element's mean mass m, whether or not it has one, ln β = (K/kT − 3/2)/(m + 1), to first order in the mass. For the first site below at 300 K that is (56.342/25.852 − 1.5)/(16.00 + 1) = 39.97×10⁻³. Between two phases at equilibrium the difference of their 1000 ln β is the vibrational part of the fractionation, per thousand. In the heaviest elements the nucleus's size matters more.

| Element | Atoms | Nearest neighbour (Å) | K at 20 K (meV) | K at 300 K | K at 600 K | Force constant (N/m) | 1000 ln β at 300 K | At 600 K |
| --- | --- | --- | --- | --- | --- | --- | --- | --- |
| O | 1 | 1.687 | 42.503 | 56.342 | 87.455 | 264 | 39.97 | 11.26 |
| O | 1 | 1.697 | 43.531 | 56.524 | 87.490 | 264 | 40.38 | 11.30 |
| O | 1 | 1.680 | 41.211 | 56.819 | 87.949 | 280 | 41.05 | 11.82 |
| O | 1 | 1.714 | 43.112 | 56.032 | 87.135 | 253 | 39.26 | 10.90 |
| O | 1 | 1.698 | 41.672 | 55.693 | 87.050 | 252 | 38.49 | 10.80 |
| O | 1 | 1.670 | 39.524 | 55.113 | 86.859 | 249 | 37.17 | 10.58 |
| O | 1 | 1.686 | 43.708 | 57.033 | 87.855 | 275 | 41.54 | 11.72 |
| O | 1 | 1.671 | 39.447 | 55.074 | 86.827 | 248 | 37.08 | 10.55 |
| O | 1 | 1.679 | 43.663 | 57.186 | 87.972 | 278 | 41.89 | 11.85 |
| O | 1 | 1.680 | 43.445 | 57.154 | 87.982 | 279 | 41.82 | 11.86 |
| O | 1 | 1.679 | 43.859 | 57.268 | 88.028 | 280 | 42.08 | 11.91 |
| O | 1 | 1.675 | 43.045 | 56.769 | 87.733 | 272 | 40.94 | 11.58 |
| O | 1 | 1.693 | 44.451 | 57.538 | 88.134 | 282 | 42.69 | 12.04 |
| O | 1 | 1.698 | 44.024 | 56.741 | 87.600 | 267 | 40.88 | 11.43 |
| O | 1 | 1.682 | 44.165 | 57.246 | 87.982 | 278 | 42.03 | 11.86 |
| O | 1 | 1.681 | 43.879 | 57.256 | 88.025 | 280 | 42.05 | 11.91 |
| O | 1 | 1.673 | 44.353 | 57.695 | 88.335 | 289 | 43.05 | 12.26 |
| O | 1 | 1.666 | 43.426 | 57.174 | 88.051 | 281 | 41.86 | 11.94 |
| O | 1 | 1.710 | 44.782 | 57.396 | 87.995 | 277 | 42.37 | 11.88 |
| O | 1 | 1.704 | 44.209 | 56.786 | 87.630 | 267 | 40.98 | 11.46 |
| O | 1 | 1.673 | 42.958 | 56.734 | 87.775 | 274 | 40.86 | 11.63 |
| O | 1 | 1.678 | 42.343 | 56.809 | 87.855 | 276 | 41.03 | 11.72 |
| O | 1 | 1.678 | 44.867 | 57.910 | 88.417 | 290 | 43.54 | 12.36 |
| O | 1 | 1.684 | 45.785 | 58.392 | 88.662 | 297 | 44.63 | 12.64 |
| O | 1 | 1.675 | 41.898 | 56.059 | 87.339 | 261 | 39.32 | 11.13 |
| O | 1 | 1.681 | 43.644 | 57.034 | 87.893 | 276 | 41.54 | 11.76 |
| O | 1 | 1.688 | 44.024 | 57.004 | 87.828 | 274 | 41.47 | 11.69 |
| O | 1 | 1.698 | 43.072 | 56.276 | 87.348 | 260 | 39.82 | 11.14 |
| O | 1 | 1.682 | 43.404 | 56.754 | 87.727 | 272 | 40.91 | 11.57 |
| O | 1 | 1.691 | 43.774 | 56.909 | 87.787 | 273 | 41.26 | 11.64 |
| O | 1 | 1.707 | 41.897 | 55.223 | 86.693 | 242 | 37.42 | 10.40 |
| O | 1 | 1.692 | 43.438 | 56.589 | 87.574 | 267 | 40.53 | 11.40 |
| O | 1 | 1.920 | 41.550 | 53.935 | 85.742 | 214 | 34.49 | 9.31 |
| O | 1 | 1.915 | 39.548 | 52.911 | 85.183 | 199 | 32.16 | 8.68 |
| O | 1 | 1.889 | 43.461 | 55.297 | 86.539 | 235 | 37.59 | 10.22 |
| O | 1 | 1.961 | 40.438 | 53.016 | 85.188 | 199 | 32.40 | 8.68 |
| Zn | 1 | 1.923 | 15.909 | 41.763 | 79.104 | 163 | 1.74 | 0.45 |
| Zn | 1 | 1.961 | 16.421 | 41.799 | 79.119 | 164 | 1.76 | 0.46 |
| Zn | 1 | 1.980 | 16.006 | 41.608 | 79.015 | 153 | 1.65 | 0.43 |
| Zn | 1 | 1.931 | 16.664 | 41.989 | 79.224 | 175 | 1.87 | 0.49 |
| Zn | 1 | 1.920 | 17.135 | 42.140 | 79.303 | 184 | 1.96 | 0.51 |
| Zn | 1 | 1.915 | 16.820 | 41.952 | 79.202 | 173 | 1.85 | 0.48 |
| Zn | 1 | 1.937 | 16.595 | 41.829 | 79.135 | 166 | 1.78 | 0.46 |
| Zn | 1 | 1.889 | 17.514 | 42.287 | 79.385 | 193 | 2.04 | 0.53 |
| Zn | 1 | 1.940 | 16.532 | 41.919 | 79.184 | 171 | 1.83 | 0.47 |
| Zn | 1 | 1.957 | 16.481 | 41.782 | 79.104 | 162 | 1.75 | 0.45 |
| Zn | 1 | 1.973 | 16.252 | 41.604 | 79.008 | 152 | 1.65 | 0.42 |
| Zn | 1 | 1.927 | 16.777 | 41.977 | 79.213 | 174 | 1.86 | 0.48 |
| As | 1 | 1.673 | 31.813 | 50.608 | 84.222 | 832 | 6.03 | 1.70 |
| As | 1 | 1.666 | 30.998 | 50.220 | 83.981 | 801 | 5.83 | 1.64 |
| As | 1 | 1.670 | 31.054 | 50.312 | 84.054 | 811 | 5.88 | 1.66 |
| As | 1 | 1.675 | 30.863 | 50.123 | 83.928 | 794 | 5.78 | 1.62 |
| As | 1 | 1.673 | 31.022 | 50.261 | 84.015 | 805 | 5.85 | 1.65 |
| As | 1 | 1.671 | 31.178 | 50.430 | 84.133 | 822 | 5.94 | 1.68 |
| As | 1 | 1.675 | 31.449 | 50.482 | 84.147 | 823 | 5.96 | 1.68 |
| As | 1 | 1.679 | 31.681 | 50.634 | 84.244 | 835 | 6.04 | 1.70 |
| Ag | 1 | 2.381 | 7.991 | 39.451 | 77.896 | 58 | 0.24 | 0.06 |
| Ag | 1 | 2.309 | 7.651 | 39.416 | 77.879 | 55 | 0.23 | 0.06 |
| Ag | 1 | 2.393 | 7.441 | 39.360 | 77.849 | 50 | 0.21 | 0.05 |
| Ag | 1 | 2.277 | 8.260 | 39.575 | 77.960 | 69 | 0.28 | 0.07 |
| Ag | 1 | 2.303 | 7.046 | 39.371 | 77.856 | 52 | 0.21 | 0.05 |
| Ag | 1 | 2.343 | 7.130 | 39.357 | 77.849 | 50 | 0.21 | 0.05 |
| Ag | 1 | 2.332 | 8.866 | 39.617 | 77.980 | 73 | 0.30 | 0.08 |
| Ag | 1 | 2.288 | 8.414 | 39.682 | 78.016 | 79 | 0.32 | 0.08 |

### Limits

As a test, six supercells were drawn from the harmonic phonons' own distribution of displacements, with zero-point motion. This is the rms force that the harmonic constants miss in them, as a share of the whole, at the first of 100, 300 and 600 K where it passes 40%. The test's supercell is smaller than the phonons', and has harmonic constants of its own. A large share need not shift an element's mean frequency much.

| T (K) | All atoms of S17 | O | Zn | As | Ag |
| --- | --- | --- | --- | --- | --- |
| 300 | 25% | 26% | 33% | 20% | 47% |

The motion is harmonic, so the peaks are symmetric. These values have no error bar of their own. For Ag in S17 47% of the rms force isn't harmonic at 300 K, so that element's motion is rough from there. No separate long-range electric term is added to the phonons, so the splitting of longitudinal from transverse optical modes is missing at Γ and rough near it. The Ag–O shell has no clear end, as the next distance after 2.754 Å is 2.888 Å.

## Optical properties of Zn3Ag2As2O9 in polymorph S17

It is one ordered structure, in space group P1.

#### Set-up

The cell has 64 atoms, and these vectors in Å, which fix the axes x, y and z and all fractional coordinates: a₁ = (7.7945, -0.0045, 0.0026); a₂ = (-0.1052, 9.8175, -0.0102); a₃ = (-0.1917, -0.1622, 10.4682). The ground state is that of r²SCAN+rVV10 in VASP, at 600 eV on a 2×2×2 mesh, with 632 valence electrons.

```
       N       E                     dE             d eps       ncg     rms          rms(c)
DAV:   1    -0.655504518289E+03   -0.65550E+03   -0.15462E+01  9936   0.286E+01    0.389E+00
DAV:   2    -0.655342473604E+03    0.16204E+00   -0.20351E+00  9152   0.234E+01    0.171E+00
DAV:   3    -0.655354060766E+03   -0.11587E-01   -0.26795E-01 11192   0.535E+00    0.885E-01
DAV:   4    -0.655350651184E+03    0.34096E-02   -0.33706E-02 10184   0.323E+00    0.240E-01
DAV:   5    -0.655351055636E+03   -0.40445E-03   -0.14616E-02  9632   0.149E+00    0.814E-02
DAV:   6    -0.655351344035E+03   -0.28840E-03   -0.35447E-03  8104   0.741E-01    0.434E-02
DAV:   7    -0.655351341128E+03    0.29064E-05   -0.77365E-04  7816   0.446E-01    0.191E-02
DAV:   8    -0.655351346710E+03   -0.55817E-05   -0.33355E-04  6760   0.143E-01    0.140E-02
DAV:   9    -0.655351323701E+03    0.23009E-04   -0.56428E-05  5064   0.167E-01    0.580E-03
DAV:  10    -0.655351314152E+03    0.95499E-05   -0.18205E-05  4288   0.741E-02
   1 F= -.65535131E+03 E0= -.65535131E+03  d E =-.105934E-80
```

Its density was then held while many empty bands were found on other meshes. ε₂ is the sum of the squared dipoles of all the vertical transitions at each energy, broadened by Gaussians of 0.1 eV, since tetrahedra need too much memory in so large a cell. This treats electrons and holes as independent, so it has no excitons, no local fields and no transitions that need a phonon. These are the optical run's main settings.

```
ENCUT = 600
NBANDS = 544
ISMEAR = 0
SIGMA = 0.1
METAGGA = R2SCAN
LUSE_VDW = True
BPARAM = 11.95
CPARAM = 0.0093
ICHARG = 11
LOPTICS = True
OMEGAMAX = 120
NEDOS = 12001
CSHIFT = 1e-06
```

#### Convergence

Both meshes are moved off Γ by half a step, along each axis that has more than one point. A point that lies right on a light band's edge gives that edge too much weight, and here the edge is at Γ.

On the 2×1×1 mesh VASP's real part begins with the static tensor:

```
  frequency dependent      REAL DIELECTRIC FUNCTION (independent particle, no local field effects) density-density
     E(ev)        X           Y           Z
    0.000000    3.794737    4.330738    4.307088
```

On the 3×2×2 mesh VASP's real part begins with the static tensor:

```
  frequency dependent      REAL DIELECTRIC FUNCTION (independent particle, no local field effects) density-density
     E(ev)        X           Y           Z
    0.000000    3.904019    3.948040    3.944524
```

| Mesh | Distinct points | Bands | Complete to (eV) | Least direct gap (eV) | ε₁(0) along x | Along y | Along z | Mean |
| --- | --- | --- | --- | --- | --- | --- | --- | --- |
| 2×1×1 | 1 | 544 | 24.41 | 1.552 | 3.795 | 4.330 | 4.306 | 4.144 |
| 3×2×2 | 6 | 544 | 24.26 | 1.805 | 3.903 | 3.948 | 3.944 | 3.932 |

A run is complete up to its top band's lowest level, measured from the valence top. VASP rounds the number of bands up to suit its processors, so two meshes can have unlike numbers. The finer mesh is the one used from here on. As a check, the static limit was also summed directly from the dipoles at the mesh's points, as ε = 1 + (8π e²/V) Σ w r²/ΔE, where r² is the squared dipole as a mean over x, y and z, with e² = 14.400 eV Å, V = 801.04 Å³ and w each point's weight with its spins. That gives 3.932, against 3.932 from VASP. Up to 22 eV, where both runs are complete, this sum is 4.046 on the coarser mesh and 3.835 on the finer. The table shows how this sum and the oscillator strengths build up with the transitions' energy.

| Up to (eV) | ε₁(0) so far | Electrons' worth of strength |
| --- | --- | --- |
| 2 | 1.027 | 0.06 |
| 3 | 1.141 | 0.51 |
| 4 | 1.351 | 2.04 |
| 5 | 1.583 | 4.80 |
| 6 | 1.840 | 9.31 |
| 7 | 2.071 | 14.98 |
| 8 | 2.300 | 22.50 |
| 9 | 2.538 | 32.46 |
| 10 | 2.756 | 43.87 |
| 12 | 3.130 | 70.16 |
| 14 | 3.406 | 96.93 |
| 16 | 3.580 | 119.52 |
| 18 | 3.696 | 138.83 |
| 20 | 3.777 | 155.75 |
| 22 | 3.835 | 170.46 |
| 24 | 3.877 | 183.45 |
| 26 | 3.905 | 193.58 |
| 28 | 3.918 | 198.77 |
| 30 | 3.923 | 201.48 |
| all | 3.932 | 212.73 |

A complete set of bands would give about the cell's 632 electrons, so 419 are missing, all in transitions above 24.26 eV. One electron's strength at the energy ΔE adds (4π e² ħ²/mV)/ΔE² = 1.72 eV²/ΔE² to the static permittivity. So the permittivity here is too low, by at most 419 × 1.72/24.26² = 1.23, and by less as far as those transitions lie higher.

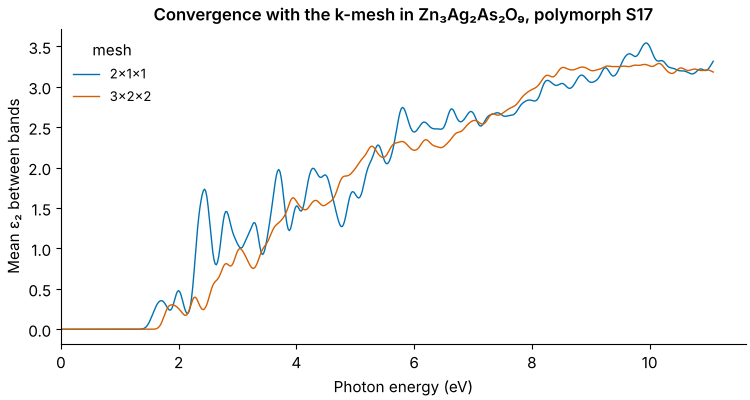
The mean ε₂ of transitions between bands on each k-mesh, as calculated, with no shift and no further smoothing.

#### The gap

The band edges were sought on the finer mesh and in a further run at the held density, at Γ and at the band edges' own points. These are VASP's levels in eV round the gap, where the edges and the least direct gap lie.

```
 k-point     2 :       0.0000    0.0000    0.0000
  band No.  band energies     occupation
    315       3.1526      2.00000
    316       3.2506      2.00000
    317       4.3370      0.00000
    318       6.6318      0.00000
```

So r²SCAN+rVV10 has the valence top at Γ and the conduction bottom at Γ, and its gap is 4.3370 − 3.2506 = 1.086 eV. The least direct gap is 1.086 eV, at Γ.

A semilocal functional tends to make gaps too narrow, so the levels were calculated again in the hybrid HSE06. A gap needs fewer k-points than a spectrum does. It was run at 500 eV on a 2×2×1 mesh, with the band edges' own points added at no weight where the mesh lacks them. r²SCAN was run first with the same settings and no rVV10, to give the starting orbitals and a gap to compare with.

```
 k-point     1 :       0.0000    0.0000    0.0000
  band No.  band energies     occupation
    315       3.1698      2.00000
    316       3.2670      2.00000
    317       4.3989      0.00000
    318       6.6868      0.00000
```

Its gap is 4.3989 − 3.2670 = 1.132 eV, and its least direct gap among these few points 1.132 eV. The hybrid then took these settings and cycles.

```
ENCUT = 500
NBANDS = 328
GGA = PE
LHFCALC = True
HFSCREEN = 0.20787
PRECFOCK = Fast
```

```
       N       E                     dE             d eps       ncg     rms          rms(c)
DAV:   1    -0.380635522563E+03   -0.38064E+03   -0.11658E+01  4448   0.571E+01    0.591E+00
DAV:   2    -0.381015860795E+03   -0.38034E+00   -0.36005E+00  4472   0.801E+00    0.447E+00
DAV:   3    -0.381017532654E+03   -0.16719E-02   -0.20802E-01  4792   0.352E+00    0.328E+00
DAV:   4    -0.381006742139E+03    0.10791E-01   -0.47644E-02  3912   0.216E+00    0.240E+00
DAV:   5    -0.381001263833E+03    0.54783E-02   -0.10965E-02  2616   0.917E-01    0.169E+00
DAV:   6    -0.380998384410E+03    0.28794E-02   -0.69040E-03  2264   0.394E-01    0.123E+00
DAV:   7    -0.380996542974E+03    0.18414E-02   -0.17758E-03  1592   0.226E-01    0.908E-01
DAV:   8    -0.380995518602E+03    0.10244E-02   -0.13266E-03  1528   0.195E-01    0.651E-01
DAV:   9    -0.380994984961E+03    0.53364E-03   -0.90612E-04  1424   0.200E-01
   1 F= -.38099498E+03 E0= -.38099498E+03  d E =-.700005E-23
```

These are its levels at every point that was run.

```
 k-point     1 :       0.0000    0.0000    0.0000
  band No.  band energies     occupation
    315       2.2826      2.00000
    316       2.3948      2.00000
    317       4.7906      0.00000
    318       7.1280      0.00000
 k-point     2 :       0.5000    0.0000    0.0000
  band No.  band energies     occupation
    315       2.2982      2.00000
    316       2.3497      2.00000
    317       6.0414      0.00000
    318       6.2586      0.00000
 k-point     3 :       0.0000    0.5000    0.0000
  band No.  band energies     occupation
    315       2.2771      2.00000
    316       2.3654      2.00000
    317       5.7499      0.00000
    318       5.7944      0.00000
 k-point     4 :       0.5000    0.5000    0.0000
  band No.  band energies     occupation
    315       2.2774      2.00000
    316       2.3305      2.00000
    317       6.5501      0.00000
    318       6.6915      0.00000
```

The valence top lies at Γ and the conduction bottom at Γ, so the gap is 4.7906 − 2.3948 = 2.396 eV. Among these points the least direct gap is 2.396 eV, at Γ. At the same settings the hybrid thus changes the gap by +1.264 eV. Those settings, with no rVV10, a lower cutoff and fewer points, take the gap from r²SCAN+rVV10's 1.086 to 1.132 eV, which no error bar here covers. Against the gap of the spectrum's own bands, HSE06's lies 2.3958 − 1.0864 = 1.3094 eV higher. Moving all their empty levels up by that puts their least direct gap at 1.086 + 1.309 = 2.40 eV.

For an error bar both were run again on a 1×1×1 mesh. First r²SCAN, then HSE06:

```
 k-point     1 :       0.0000    0.0000    0.0000
  band No.  band energies     occupation
    315       3.1727      2.00000
    316       3.2705      2.00000
    317       4.4014      0.00000
    318       6.6898      0.00000
```

```
 k-point     1 :       0.0000    0.0000    0.0000
  band No.  band energies     occupation
    315       2.2764      2.00000
    316       2.3878      2.00000
    317       4.8202      0.00000
    318       7.1424      0.00000
```

Here the gaps are 4.4014 − 3.2705 = 1.131 eV and 4.8202 − 2.3878 = 2.432 eV, so the hybrid's change is +1.301 eV. HSE06's gaps on the two meshes differ by |2.3958 − 2.4324| = 0.0366 eV.

Heavy atoms' orbitals make up part of the band edges, so r²SCAN was also run with spinors and spin–orbit coupling, self-consistently on a 2×2×1 mesh with the band edges' own points added. Without the coupling it gave edges that are already printed above. These are the edges with it, where each level holds one electron.

```
 k-point     1 :       0.0000    0.0000    0.0000
  band No.  band energies     occupation
    629       3.1974      1.00000
    630       3.1975      1.00000
    631       3.2973      1.00000
    632       3.2973      1.00000
    633       4.3995      0.00000
    634       4.3995      0.00000
    635       6.6859      0.00000
    636       6.6859      0.00000
```

The gap goes from 4.3989 − 3.2670 = 1.132 eV to 4.3995 − 3.2973 = 1.102 eV, a change of -0.030 eV. Added to HSE06's gap, that gives 2.37 eV. The spectrum below leaves the coupling out.

#### Which transitions are allowed

A transition's oscillator strength along an axis is f = ΔE |r|² / (ħ²/2m), with r the dipole between its two states, read from VASP's file WAVEDER. It is added up over degenerate levels, for one spin. ħ²/2m is 3.810 eV Å². Here and below, physical constants are CODATA's. V1 is the highest filled band and C1 the lowest empty one. Here a transition counts as allowed if f reaches 0.05 along some axis, as forbidden if it stays under 0.001, and as weak in between. These are the lowest at the points of the further run, among those from at most the 11 highest filled bands to at most the 7 lowest empty ones, with r²SCAN+rVV10's own energies.

At (-0.167, 0.25, 0.25):

| ΔE (eV) | From | To | r² along x, y, z (Å²) | f along x | f along y | f along z | Kind |
| --- | --- | --- | --- | --- | --- | --- | --- |
| 1.805 | V1 (Ag d 60% and O p 35%) | C1 (O p 28%, O s 26%, Zn s 16% and Ag s 12%) | 0.0619, 0.0631, 0.0508 | 0.0293 | 0.0299 | 0.0241 | weak |
| 1.909 | V2 (Ag d 58% and O p 38%) | C1 (O p 28%, O s 26%, Zn s 16% and Ag s 12%) | 0.0255, 0.0082, 0.0024 | 0.0127 | 0.0041 | 0.0012 | weak |
| 1.949 | V3 (Ag d 54% and O p 38%) | C1 (O p 28%, O s 26%, Zn s 16% and Ag s 12%) | 0.0222, 0.0265, 0.0308 | 0.0114 | 0.0136 | 0.0158 | weak |
| 2.066 | V4 (Ag d 49% and O p 42%) | C1 (O p 28%, O s 26%, Zn s 16% and Ag s 12%) | 0.0202, 0.0032, 0.0280 | 0.0109 | 0.0017 | 0.0152 | weak |
| 2.172 | V5 (Ag d 60% and O p 34%) | C1 (O p 28%, O s 26%, Zn s 16% and Ag s 12%) | 0.0024, 0.0113, 0.0021 | 0.0013 | 0.0064 | 0.0012 | weak |
| 2.236 | V6 (Ag d 62% and O p 32%) | C1 (O p 28%, O s 26%, Zn s 16% and Ag s 12%) | 0.0075, 0.0235, 0.0152 | 0.0044 | 0.0138 | 0.0089 | weak |
| 2.275 | V7 (Ag d 48% and O p 42%) | C1 (O p 28%, O s 26%, Zn s 16% and Ag s 12%) | 0.0746, 0.0076, 0.1110 | 0.0445 | 0.0046 | 0.0663 | allowed |
| 2.355 | V8 (Ag d 52% and O p 39%) | C1 (O p 28%, O s 26%, Zn s 16% and Ag s 12%) | 0.0148, 0.0132, 0.0044 | 0.0092 | 0.0082 | 0.0027 | weak |
| 2.410 | V9 (O p 43%, Ag d 42% and Zn d 11%) | C1 (O p 28%, O s 26%, Zn s 16% and Ag s 12%) | 0.0081, 0.0187, 0.0183 | 0.0051 | 0.0118 | 0.0116 | weak |
| 2.475 | V10 (Ag d 63% and O p 31%) | C1 (O p 28%, O s 26%, Zn s 16% and Ag s 12%) | 0.0367, 0.0084, 0.0271 | 0.0238 | 0.0055 | 0.0176 | weak |
| 2.515 | V11 (Ag d 49% and O p 40%) | C1 (O p 28%, O s 26%, Zn s 16% and Ag s 12%) | 0.0173, 0.0048, 0.0092 | 0.0114 | 0.0031 | 0.0061 | weak |
| 3.009 | V1 (Ag d 60% and O p 35%) | C2 (O p 42%, O s 17% and Ag s 15%) | 0.0097, 0.0346, 0.0004 | 0.0077 | 0.0273 | 0.0003 | weak |

At Γ:

| ΔE (eV) | From | To | r² along x, y, z (Å²) | f along x | f along y | f along z | Kind |
| --- | --- | --- | --- | --- | --- | --- | --- |
| 1.086 | V1 (Ag d 59% and O p 36%) | C1 (O s 34%, Zn s 22%, Ag s 14% and As s 12%) | 0.3376, 0.0061, 0.0003 | 0.0963 | 0.0017 | 0.0001 | allowed |
| 1.184 | V2 (Ag d 57% and O p 38%) | C1 (O s 34%, Zn s 22%, Ag s 14% and As s 12%) | 0.0010, 0.0043, 0.0058 | 0.0003 | 0.0013 | 0.0018 | weak |
| 1.266 | V3 (Ag d 53% and O p 38%) | C1 (O s 34%, Zn s 22%, Ag s 14% and As s 12%) | 0.2075, 0.0364, 0.0085 | 0.0690 | 0.0121 | 0.0028 | allowed |
| 1.361 | V4 (Ag d 50% and O p 41%) | C1 (O s 34%, Zn s 22%, Ag s 14% and As s 12%) | 0.1145, 0.0161, 0.0003 | 0.0409 | 0.0058 | 0.0001 | weak |
| 1.496 | V5 (Ag d 62% and O p 33%) | C1 (O s 34%, Zn s 22%, Ag s 14% and As s 12%) | 0.0282, 0.0033, 0.0169 | 0.0111 | 0.0013 | 0.0066 | weak |
| 1.532 | V6 (Ag d 59% and O p 35%) | C1 (O s 34%, Zn s 22%, Ag s 14% and As s 12%) | 0.0250, 0.0785, 0.0203 | 0.0100 | 0.0316 | 0.0082 | weak |
| 1.558 | V7 (Ag d 50% and O p 41%) | C1 (O s 34%, Zn s 22%, Ag s 14% and As s 12%) | 0.3115, 0.0441, 0.0103 | 0.1273 | 0.0180 | 0.0042 | allowed |
| 1.684 | V8 (Ag d 56% and O p 35%) | C1 (O s 34%, Zn s 22%, Ag s 14% and As s 12%) | 0.0001, 0.0066, 0.0248 | 0.0000 | 0.0029 | 0.0109 | weak |
| 1.713 | V9 (O p 51%, Ag d 31% and Zn d 13%) | C1 (O s 34%, Zn s 22%, Ag s 14% and As s 12%) | 0.0063, 0.0206, 0.0457 | 0.0028 | 0.0092 | 0.0205 | weak |
| 1.758 | V10 (Ag d 56% and O p 36%) | C1 (O s 34%, Zn s 22%, Ag s 14% and As s 12%) | 0.0046, 0.0012, 0.0038 | 0.0021 | 0.0006 | 0.0017 | weak |
| 1.808 | V11 (Ag d 63% and O p 30%) | C1 (O s 34%, Zn s 22%, Ag s 14% and As s 12%) | 0.1660, 0.0115, 0.0203 | 0.0788 | 0.0055 | 0.0097 | allowed |
| 3.381 | V1 (Ag d 59% and O p 36%) | C2 (O p 43%, Ag s 18% and O s 14%) | 0.0159, 0.0015, 0.0004 | 0.0141 | 0.0014 | 0.0004 | weak |

The lowest transition, at Γ, goes from Ag d 59% and O p 36% to O s 34%, Zn s 22%, Ag s 14% and As s 12%. It is allowed, with f = 0.096 along x.

#### The spectrum

These are rows of VASP's imaginary part, every 0.1 eV and then every 0.5, on the 3×2×2 mesh, from just under the gap, before any shift.

```
  frequency dependent IMAGINARY DIELECTRIC FUNCTION (independent particle, no local field effects) density-density
     E(ev)      X         Y         Z
    0.800000    0.000000    0.000000    0.000000
    0.900000    0.000000    0.000000    0.000000
    1.000000    0.000000    0.000000    0.000000
    1.100000    0.000000    0.000000    0.000000
    1.200000    0.000000    0.000000    0.000000
    1.300000    0.000000    0.000000    0.000000
    1.400000    0.000000    0.000000    0.000000
    1.500000    0.000015    0.000016    0.000012
    1.600000    0.002570    0.002831    0.002083
    1.700000    0.065246    0.067583    0.053826
    1.800000    0.284703    0.245256    0.226843
    1.900000    0.408570    0.233146    0.270579
    2.000000    0.345764    0.184111    0.238978
    2.100000    0.217401    0.153833    0.166504
    2.200000    0.384890    0.221608    0.259348
    2.300000    0.552805    0.223531    0.356472
    2.400000    0.327383    0.211415    0.198309
    2.500000    0.374357    0.255446    0.437384
    2.600000    0.433833    0.499994    0.773487
    2.700000    0.517189    0.895689    0.620653
    2.800000    0.728525    1.088676    0.631516
    2.900000    0.646274    0.881897    0.829785
    3.000000    0.817034    0.895478    1.182862
    3.100000    0.847000    0.938496    1.065317
    3.200000    0.841086    0.871936    0.692143
    3.300000    0.942507    0.683379    0.676165
    3.400000    1.164300    0.821964    0.879800
    3.500000    1.214570    1.055611    0.961635
    3.600000    1.450718    1.129748    1.094090
    3.700000    1.617683    1.114121    1.266725
    3.800000    1.579859    1.416510    1.230749
    3.900000    1.735892    1.672280    1.321386
    4.000000    1.457555    1.679034    1.621893
    4.100000    1.232621    1.591701    1.651333
    4.200000    1.322365    1.619949    1.584436
    4.300000    1.485284    1.597785    1.660381
    4.400000    1.474232    1.478242    1.675067
    4.500000    1.609718    1.456252    1.553354
    4.600000    1.675389    1.577822    1.540290
    4.700000    1.685527    1.831568    1.695996
    4.800000    1.756710    2.030364    1.878973
    4.900000    1.839302    1.909558    1.955446
    5.000000    1.997644    1.798732    2.176714
    5.100000    2.173313    1.923093    2.209592
    5.200000    2.296408    2.122217    2.150643
    5.300000    2.348280    2.297172    2.160549
    5.400000    2.116778    2.357520    2.016967
    5.500000    2.075636    2.346092    1.973306
    5.600000    2.165166    2.480682    2.112901
    5.700000    2.118789    2.588730    2.221138
    5.800000    2.168266    2.448228    2.354829
    5.900000    2.183774    2.364344    2.253940
    6.000000    2.180821    2.350880    2.081807
    6.100000    2.299292    2.347386    2.138949
    6.200000    2.330674    2.435131    2.278272
    6.300000    2.233031    2.317053    2.334124
    6.400000    2.164431    2.258942    2.333060
    6.500000    2.118726    2.263804    2.381791
    6.600000    2.229307    2.360200    2.404484
    6.700000    2.358490    2.526259    2.396928
    6.800000    2.311803    2.494911    2.546564
    6.900000    2.291763    2.534314    2.745947
    7.000000    2.416450    2.661753    2.676931
    7.100000    2.397934    2.688897    2.593497
    7.200000    2.320822    2.670690    2.673874
    7.300000    2.418577    2.773281    2.757165
    7.400000    2.462170    2.845089    2.626547
    7.500000    2.478432    2.863158    2.684343
    7.600000    2.418287    2.858231    2.888026
    7.700000    2.410028    2.945356    2.935143
    7.800000    2.523571    3.020975    2.968623
    7.900000    2.649793    3.123280    2.980270
    8.000000    2.686610    3.100961    3.116934
    8.100000    2.713252    3.114961    3.215491
    8.200000    2.801425    3.284920    3.267904
    8.300000    2.854576    3.285548    3.286032
    8.400000    2.995537    3.171876    3.249930
    8.500000    3.186487    3.125239    3.372683
    8.600000    3.190396    3.123975    3.361628
    8.700000    3.119714    3.183103    3.333671
    8.800000    3.141196    3.140056    3.394990
    8.900000    3.226358    3.118961    3.350669
    9.000000    3.167994    3.207967    3.267762
    9.100000    3.110037    3.289469    3.258123
    9.200000    3.205759    3.203809    3.280458
    9.300000    3.258279    3.173405    3.309382
    9.400000    3.224774    3.095381    3.455179
    9.500000    3.180675    3.076578    3.513823
    9.600000    3.152654    3.091796    3.505913
    9.700000    3.263608    3.017758    3.488594
    9.800000    3.267066    3.090359    3.449367
    9.900000    3.212012    3.251834    3.358779
   10.000000    3.187565    3.302558    3.277838
   10.100000    3.235650    3.333801    3.234920
   10.200000    3.306953    3.318747    3.194702
   10.300000    3.238854    3.302326    3.052505
   10.400000    3.177843    3.268512    3.069230
   10.500000    3.209607    3.302454    3.149565
   10.600000    3.226768    3.316614    3.118793
   10.700000    3.205049    3.263338    3.176087
   10.800000    3.226842    3.248675    3.170483
   10.900000    3.285963    3.151568    3.163053
   11.000000    3.298653    3.141562    3.164071
   11.500000    3.255800    3.323537    3.188387
   12.000000    3.183042    3.340293    3.214684
   12.500000    2.913723    3.070206    2.969029
   13.000000    2.584049    2.749500    2.793291
   13.500000    2.475733    2.641910    2.627376
   14.000000    2.457910    2.362773    2.424903
   14.500000    2.317026    2.057754    2.236515
   15.000000    2.138301    1.942562    2.035571
   15.500000    1.882949    1.811910    1.892379
   16.000000    1.919226    1.780486    1.755554
   16.500000    1.724959    1.665970    1.549923
   17.000000    1.564665    1.483569    1.448374
   17.500000    1.535206    1.408651    1.382059
   18.000000    1.431593    1.380378    1.330390
   18.500000    1.377085    1.242885    1.272915
   19.000000    1.237518    1.148616    1.223102
   19.500000    1.111267    1.073528    1.186021
   20.000000    1.039933    1.040042    1.058809
   20.500000    0.988622    0.975994    1.053557
   21.000000    0.900478    0.976158    0.939543
   21.500000    0.848992    0.927445    0.943971
   22.000000    0.817790    0.857203    0.848900
   22.500000    0.767110    0.811608    0.811891
   23.000000    0.743785    0.761303    0.775465
   23.500000    0.698667    0.755453    0.729682
```

Every transition under 30 eV was moved up by the 1.309 eV that brings the gap to HSE06's, with its dipole kept, and ε₁ was found again. That takes the mean static permittivity from 3.93 to 3.49, with principal values from 3.46 to 3.51.

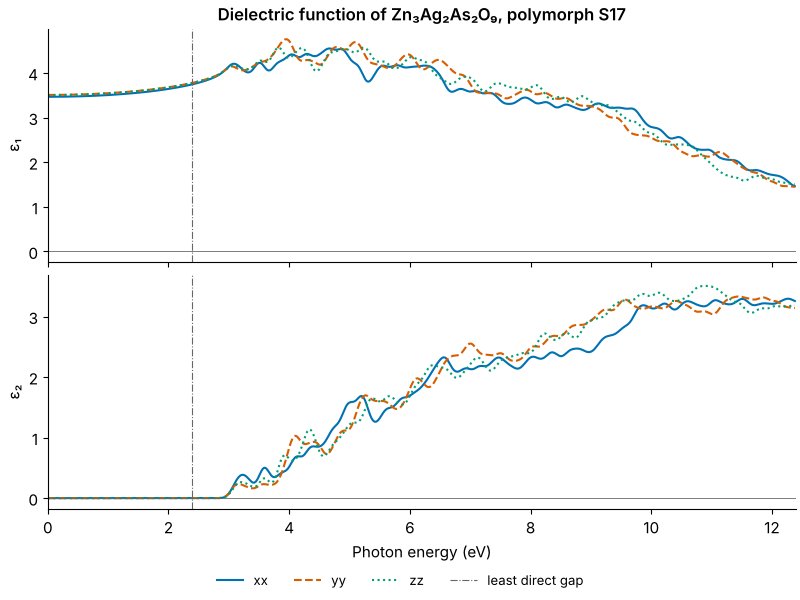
The real (top) and imaginary (bottom) diagonal parts of the dielectric tensor from independent transitions in r²SCAN+rVV10, moved up by 1.31 eV to HSE06's gap, smoothed by 0.05 eV.

The table gives the tensor that results, in the axes above, each value as a mean over 0.02 eV. The complex index is n + ik = √ε, the absorption coefficient is α = 4πk/λ, and the reflectance face on is |(√ε − 1)/(√ε + 1)|². In the table n, k and α are those of the mean of the tensor's diagonal, and R is the mean over its three principal polarisations.

| Energy (eV) | ε₁ xx | ε₁ yy | ε₁ zz | ε₁ xy | ε₁ xz | ε₁ yz | ε₂ xx | ε₂ yy | ε₂ zz | ε₂ xy | ε₂ xz | ε₂ yz | n | k | α (1/µm) | R (%) |
| --- | --- | --- | --- | --- | --- | --- | --- | --- | --- | --- | --- | --- | --- | --- | --- | --- |
| 0.0 | 3.46 | 3.51 | 3.50 | 0.00 | 0.01 | 0.01 | 0.00 | 0.00 | 0.00 | 0.00 | 0.00 | 0.00 | 1.869 | 0.000 | 0.00 | 9.2 |
| 0.5 | 3.47 | 3.52 | 3.51 | 0.00 | 0.01 | 0.01 | 0.00 | 0.00 | 0.00 | 0.00 | 0.00 | 0.00 | 1.871 | 0.000 | 0.00 | 9.2 |
| 1.0 | 3.50 | 3.54 | 3.54 | 0.00 | 0.01 | 0.01 | 0.00 | 0.00 | 0.00 | 0.00 | 0.00 | 0.00 | 1.879 | 0.000 | 0.00 | 9.3 |
| 1.4 | 3.54 | 3.58 | 3.58 | 0.00 | 0.01 | 0.01 | 0.00 | 0.00 | 0.00 | 0.00 | 0.00 | 0.00 | 1.889 | 0.000 | 0.00 | 9.5 |
| 1.5 | 3.56 | 3.60 | 3.59 | 0.00 | 0.01 | 0.01 | 0.00 | 0.00 | 0.00 | 0.00 | 0.00 | 0.00 | 1.893 | 0.000 | 0.00 | 9.5 |
| 1.6 | 3.57 | 3.61 | 3.61 | 0.00 | 0.01 | 0.01 | 0.00 | 0.00 | 0.00 | 0.00 | 0.00 | 0.00 | 1.896 | 0.000 | 0.00 | 9.6 |
| 1.7 | 3.59 | 3.63 | 3.62 | 0.00 | 0.01 | 0.01 | 0.00 | 0.00 | 0.00 | 0.00 | 0.00 | 0.00 | 1.900 | 0.000 | 0.00 | 9.6 |
| 1.8 | 3.60 | 3.64 | 3.64 | 0.00 | 0.01 | 0.01 | 0.00 | 0.00 | 0.00 | 0.00 | 0.00 | 0.00 | 1.905 | 0.000 | 0.00 | 9.7 |
| 1.9 | 3.62 | 3.66 | 3.66 | 0.00 | 0.01 | 0.01 | 0.00 | 0.00 | 0.00 | 0.00 | 0.00 | 0.00 | 1.909 | 0.000 | 0.00 | 9.8 |
| 2.0 | 3.64 | 3.68 | 3.68 | 0.00 | 0.01 | 0.01 | 0.00 | 0.00 | 0.00 | 0.00 | 0.00 | 0.00 | 1.914 | 0.000 | 0.00 | 9.8 |
| 2.1 | 3.66 | 3.70 | 3.70 | 0.00 | 0.01 | 0.01 | 0.00 | 0.00 | 0.00 | 0.00 | 0.00 | 0.00 | 1.920 | 0.000 | 0.00 | 9.9 |
| 2.2 | 3.69 | 3.72 | 3.72 | 0.00 | 0.01 | 0.01 | 0.00 | 0.00 | 0.00 | 0.00 | 0.00 | 0.00 | 1.926 | 0.000 | 0.00 | 10.0 |
| 2.3 | 3.71 | 3.75 | 3.75 | 0.00 | 0.01 | 0.01 | 0.00 | 0.00 | 0.00 | 0.00 | 0.00 | 0.00 | 1.933 | 0.000 | 0.00 | 10.1 |
| 2.4 | 3.74 | 3.78 | 3.78 | 0.00 | 0.01 | 0.01 | 0.00 | 0.00 | 0.00 | 0.00 | 0.00 | 0.00 | 1.941 | 0.000 | 0.00 | 10.2 |
| 2.5 | 3.78 | 3.81 | 3.81 | 0.00 | 0.01 | 0.02 | 0.00 | 0.00 | 0.00 | 0.00 | 0.00 | 0.00 | 1.949 | 0.000 | 0.00 | 10.4 |
| 2.6 | 3.82 | 3.85 | 3.84 | -0.01 | 0.01 | 0.02 | 0.00 | 0.00 | 0.00 | 0.00 | 0.00 | 0.00 | 1.959 | 0.000 | 0.00 | 10.5 |
| 2.7 | 3.87 | 3.89 | 3.89 | -0.01 | 0.01 | 0.02 | 0.00 | 0.00 | 0.00 | 0.00 | 0.00 | 0.00 | 1.970 | 0.000 | 0.00 | 10.7 |
| 2.8 | 3.93 | 3.94 | 3.94 | -0.01 | 0.01 | 0.03 | 0.00 | 0.00 | 0.00 | 0.00 | 0.00 | 0.00 | 1.984 | 0.000 | 0.00 | 10.9 |
| 2.9 | 4.01 | 4.02 | 4.02 | -0.02 | 0.01 | 0.04 | 0.00 | 0.00 | 0.00 | 0.00 | 0.00 | 0.00 | 2.004 | 0.001 | 0.02 | 11.2 |
| 3.0 | 4.16 | 4.14 | 4.14 | -0.03 | 0.02 | 0.07 | 0.06 | 0.06 | 0.05 | 0.00 | 0.00 | 0.04 | 2.036 | 0.014 | 0.42 | 11.6 |
| 3.1 | 4.23 | 4.14 | 4.18 | -0.05 | 0.02 | 0.01 | 0.26 | 0.24 | 0.21 | -0.02 | 0.02 | 0.10 | 2.046 | 0.057 | 1.81 | 11.8 |
| 3.2 | 4.11 | 4.05 | 4.10 | -0.05 | 0.00 | -0.07 | 0.40 | 0.23 | 0.28 | -0.09 | 0.05 | 0.04 | 2.023 | 0.075 | 2.42 | 11.5 |
| 3.3 | 3.99 | 4.07 | 4.07 | 0.05 | -0.06 | -0.05 | 0.36 | 0.19 | 0.24 | -0.11 | -0.01 | -0.01 | 2.011 | 0.065 | 2.18 | 11.3 |
| 3.4 | 4.06 | 4.14 | 4.12 | 0.07 | 0.03 | -0.03 | 0.22 | 0.15 | 0.17 | -0.04 | -0.06 | -0.02 | 2.027 | 0.045 | 1.53 | 11.5 |
| 3.5 | 4.28 | 4.25 | 4.30 | 0.04 | 0.07 | -0.04 | 0.35 | 0.21 | 0.23 | -0.05 | 0.05 | -0.05 | 2.069 | 0.063 | 2.24 | 12.2 |
| 3.6 | 4.09 | 4.25 | 4.23 | 0.13 | -0.04 | 0.06 | 0.57 | 0.24 | 0.37 | -0.07 | 0.12 | -0.11 | 2.049 | 0.095 | 3.48 | 12.0 |
| 3.7 | 4.04 | 4.36 | 4.30 | 0.15 | -0.13 | 0.13 | 0.34 | 0.21 | 0.21 | 0.07 | 0.03 | 0.00 | 2.059 | 0.062 | 2.32 | 12.0 |
| 3.8 | 4.24 | 4.54 | 4.62 | 0.06 | -0.14 | 0.08 | 0.36 | 0.25 | 0.40 | 0.09 | -0.06 | 0.08 | 2.115 | 0.079 | 3.04 | 12.9 |
| 3.9 | 4.28 | 4.75 | 4.46 | 0.07 | -0.05 | -0.03 | 0.44 | 0.47 | 0.77 | 0.06 | -0.17 | 0.10 | 2.124 | 0.131 | 5.18 | 13.1 |
| 4.0 | 4.42 | 4.76 | 4.30 | 0.09 | 0.05 | -0.04 | 0.49 | 0.85 | 0.63 | 0.16 | -0.08 | -0.04 | 2.125 | 0.154 | 6.25 | 13.2 |
| 4.1 | 4.39 | 4.42 | 4.45 | -0.11 | 0.00 | 0.10 | 0.72 | 1.09 | 0.62 | 0.20 | -0.10 | 0.00 | 2.111 | 0.191 | 7.94 | 13.1 |
| 4.2 | 4.34 | 4.24 | 4.59 | -0.14 | 0.10 | 0.06 | 0.66 | 0.90 | 0.80 | 0.02 | -0.09 | 0.09 | 2.104 | 0.187 | 7.95 | 13.0 |
| 4.3 | 4.46 | 4.30 | 4.45 | -0.05 | 0.09 | 0.00 | 0.79 | 0.90 | 1.16 | -0.01 | -0.01 | 0.12 | 2.110 | 0.225 | 9.81 | 13.2 |
| 4.4 | 4.36 | 4.26 | 4.04 | -0.07 | 0.07 | -0.05 | 0.87 | 0.94 | 1.09 | 0.02 | -0.01 | 0.07 | 2.067 | 0.233 | 10.39 | 12.6 |
| 4.5 | 4.41 | 4.16 | 4.04 | -0.07 | 0.09 | -0.06 | 0.84 | 0.89 | 0.73 | -0.03 | 0.02 | 0.06 | 2.059 | 0.200 | 9.10 | 12.4 |
| 4.6 | 4.52 | 4.27 | 4.35 | -0.04 | 0.03 | -0.08 | 0.92 | 0.69 | 0.67 | -0.03 | 0.05 | -0.01 | 2.102 | 0.182 | 8.46 | 12.9 |
| 4.7 | 4.55 | 4.53 | 4.47 | -0.01 | 0.03 | 0.02 | 1.13 | 0.79 | 0.86 | -0.07 | -0.01 | -0.03 | 2.137 | 0.218 | 10.38 | 13.6 |
| 4.8 | 4.50 | 4.60 | 4.49 | 0.07 | 0.10 | 0.00 | 1.20 | 1.02 | 0.95 | 0.05 | 0.01 | 0.04 | 2.143 | 0.247 | 12.01 | 13.8 |
| 4.9 | 4.56 | 4.50 | 4.55 | -0.14 | 0.09 | 0.01 | 1.43 | 1.14 | 1.08 | 0.06 | 0.16 | 0.00 | 2.148 | 0.283 | 14.06 | 14.0 |
| 5.0 | 4.31 | 4.59 | 4.51 | -0.07 | -0.14 | 0.06 | 1.61 | 1.10 | 1.23 | -0.11 | 0.18 | 0.09 | 2.136 | 0.307 | 15.57 | 14.0 |
| 5.1 | 4.22 | 4.73 | 4.43 | -0.01 | -0.20 | -0.08 | 1.58 | 1.37 | 1.24 | -0.05 | -0.06 | 0.16 | 2.136 | 0.327 | 16.89 | 14.1 |
| 5.2 | 4.04 | 4.57 | 4.58 | -0.03 | -0.04 | -0.20 | 1.75 | 1.67 | 1.30 | -0.07 | -0.15 | 0.05 | 2.129 | 0.370 | 19.48 | 14.3 |
| 5.3 | 3.73 | 4.27 | 4.54 | -0.02 | 0.07 | -0.12 | 1.49 | 1.70 | 1.59 | -0.11 | -0.05 | -0.13 | 2.080 | 0.383 | 20.59 | 13.6 |
| 5.4 | 3.93 | 4.20 | 4.28 | 0.09 | -0.03 | 0.01 | 1.23 | 1.60 | 1.67 | -0.13 | 0.02 | -0.05 | 2.067 | 0.363 | 19.87 | 13.3 |
| 5.5 | 4.16 | 4.18 | 4.25 | 0.13 | -0.08 | -0.03 | 1.30 | 1.60 | 1.57 | -0.01 | -0.09 | -0.05 | 2.079 | 0.359 | 20.03 | 13.5 |
| 5.6 | 4.15 | 4.12 | 4.26 | 0.09 | 0.05 | 0.06 | 1.49 | 1.61 | 1.66 | 0.04 | -0.18 | -0.04 | 2.079 | 0.381 | 21.61 | 13.6 |
| 5.7 | 4.13 | 4.09 | 4.11 | 0.03 | 0.18 | 0.01 | 1.49 | 1.51 | 1.70 | 0.08 | -0.06 | 0.10 | 2.062 | 0.379 | 21.90 | 13.4 |
| 5.8 | 4.19 | 4.23 | 4.10 | -0.04 | 0.09 | -0.14 | 1.59 | 1.45 | 1.56 | 0.03 | 0.08 | 0.05 | 2.076 | 0.370 | 21.75 | 13.5 |
| 5.9 | 4.11 | 4.39 | 4.22 | 0.00 | 0.02 | -0.09 | 1.67 | 1.57 | 1.53 | -0.02 | 0.02 | -0.11 | 2.094 | 0.379 | 22.68 | 13.8 |
| 6.0 | 4.14 | 4.44 | 4.38 | -0.01 | 0.02 | 0.05 | 1.69 | 1.81 | 1.68 | 0.00 | 0.01 | -0.07 | 2.117 | 0.407 | 24.76 | 14.3 |
| 6.1 | 4.14 | 4.24 | 4.31 | 0.02 | 0.02 | 0.03 | 1.76 | 2.01 | 1.88 | -0.02 | -0.04 | 0.03 | 2.104 | 0.448 | 27.68 | 14.4 |
| 6.2 | 4.16 | 4.06 | 4.29 | -0.02 | 0.07 | -0.05 | 1.84 | 1.93 | 1.95 | 0.02 | 0.01 | 0.04 | 2.092 | 0.456 | 28.63 | 14.3 |
| 6.3 | 4.16 | 4.12 | 4.21 | -0.04 | 0.01 | -0.08 | 1.97 | 1.81 | 2.16 | -0.07 | 0.01 | 0.01 | 2.095 | 0.473 | 30.18 | 14.5 |
| 6.4 | 4.10 | 4.27 | 3.99 | 0.05 | 0.05 | -0.11 | 2.15 | 1.90 | 2.21 | -0.10 | -0.04 | -0.06 | 2.090 | 0.499 | 32.35 | 14.7 |
| 6.5 | 3.96 | 4.30 | 3.89 | 0.09 | 0.08 | -0.03 | 2.29 | 2.10 | 2.15 | -0.07 | -0.02 | -0.12 | 2.080 | 0.524 | 34.53 | 14.8 |
| 6.6 | 3.68 | 4.19 | 3.79 | 0.14 | 0.14 | 0.01 | 2.35 | 2.28 | 2.16 | -0.06 | 0.02 | -0.08 | 2.047 | 0.553 | 36.97 | 14.6 |
| 6.7 | 3.55 | 4.05 | 3.73 | 0.20 | 0.10 | 0.01 | 2.13 | 2.36 | 2.03 | 0.02 | 0.17 | -0.07 | 2.016 | 0.538 | 36.54 | 14.1 |
| 6.8 | 3.64 | 3.96 | 3.86 | 0.19 | -0.08 | 0.01 | 2.07 | 2.35 | 1.97 | 0.14 | 0.19 | -0.08 | 2.024 | 0.526 | 36.26 | 14.1 |
| 6.9 | 3.64 | 3.96 | 3.93 | 0.08 | -0.18 | 0.08 | 2.15 | 2.45 | 2.09 | 0.23 | 0.03 | -0.11 | 2.035 | 0.548 | 38.35 | 14.4 |
| 7.0 | 3.56 | 3.75 | 3.90 | -0.03 | -0.10 | 0.14 | 2.12 | 2.59 | 2.21 | 0.22 | -0.11 | 0.00 | 2.016 | 0.572 | 40.55 | 14.4 |
| 7.1 | 3.61 | 3.55 | 3.78 | -0.11 | 0.02 | 0.05 | 2.16 | 2.46 | 2.35 | 0.18 | -0.12 | 0.08 | 1.996 | 0.582 | 41.87 | 14.3 |
| 7.2 | 3.53 | 3.57 | 3.58 | -0.17 | 0.07 | -0.03 | 2.19 | 2.36 | 2.27 | 0.11 | -0.03 | 0.05 | 1.972 | 0.577 | 42.08 | 14.0 |
| 7.3 | 3.56 | 3.54 | 3.61 | -0.17 | 0.01 | -0.02 | 2.18 | 2.37 | 2.09 | 0.01 | -0.02 | -0.01 | 1.972 | 0.562 | 41.60 | 13.8 |
| 7.4 | 3.53 | 3.55 | 3.77 | -0.12 | 0.01 | -0.03 | 2.30 | 2.35 | 2.13 | -0.02 | -0.07 | 0.04 | 1.985 | 0.569 | 42.67 | 14.0 |
| 7.5 | 3.38 | 3.50 | 3.76 | -0.13 | 0.07 | -0.09 | 2.34 | 2.42 | 2.28 | -0.06 | -0.11 | -0.04 | 1.974 | 0.594 | 45.13 | 14.2 |
| 7.6 | 3.30 | 3.40 | 3.70 | -0.06 | 0.14 | 0.00 | 2.23 | 2.32 | 2.33 | -0.11 | -0.04 | -0.09 | 1.953 | 0.587 | 45.23 | 13.8 |
| 7.7 | 3.30 | 3.48 | 3.67 | 0.03 | 0.12 | 0.01 | 2.17 | 2.26 | 2.34 | -0.06 | 0.01 | -0.02 | 1.954 | 0.578 | 45.10 | 13.7 |
| 7.8 | 3.39 | 3.55 | 3.67 | 0.00 | 0.12 | -0.03 | 2.12 | 2.27 | 2.38 | 0.02 | 0.02 | -0.05 | 1.965 | 0.574 | 45.37 | 13.8 |
| 7.9 | 3.46 | 3.63 | 3.62 | -0.04 | 0.12 | 0.01 | 2.22 | 2.35 | 2.40 | 0.01 | 0.07 | -0.07 | 1.979 | 0.587 | 46.99 | 14.1 |
| 8.0 | 3.41 | 3.60 | 3.67 | -0.07 | 0.06 | 0.02 | 2.35 | 2.51 | 2.38 | -0.01 | 0.10 | -0.06 | 1.982 | 0.609 | 49.35 | 14.4 |
| 8.1 | 3.30 | 3.50 | 3.75 | -0.10 | 0.04 | 0.04 | 2.32 | 2.50 | 2.52 | -0.07 | 0.07 | -0.07 | 1.975 | 0.619 | 50.85 | 14.4 |
| 8.2 | 3.34 | 3.56 | 3.61 | -0.03 | 0.06 | 0.02 | 2.29 | 2.52 | 2.75 | -0.15 | 0.07 | -0.06 | 1.977 | 0.637 | 52.94 | 14.7 |
| 8.3 | 3.35 | 3.53 | 3.41 | 0.07 | 0.03 | 0.07 | 2.40 | 2.65 | 2.69 | -0.11 | 0.09 | -0.12 | 1.965 | 0.656 | 55.19 | 14.8 |
| 8.4 | 3.22 | 3.42 | 3.42 | 0.07 | 0.02 | 0.17 | 2.41 | 2.69 | 2.59 | -0.06 | 0.11 | -0.04 | 1.946 | 0.659 | 56.09 | 14.6 |
| 8.5 | 3.24 | 3.42 | 3.49 | 0.08 | -0.05 | 0.14 | 2.32 | 2.66 | 2.66 | -0.02 | 0.12 | 0.08 | 1.952 | 0.652 | 56.21 | 14.6 |
| 8.6 | 3.31 | 3.45 | 3.37 | 0.04 | -0.09 | 0.02 | 2.41 | 2.76 | 2.76 | 0.02 | 0.05 | 0.11 | 1.958 | 0.675 | 58.85 | 14.9 |
| 8.7 | 3.24 | 3.35 | 3.32 | 0.03 | -0.07 | -0.02 | 2.47 | 2.86 | 2.64 | 0.01 | -0.03 | 0.04 | 1.942 | 0.684 | 60.28 | 14.8 |
| 8.8 | 3.19 | 3.27 | 3.47 | 0.01 | 0.00 | -0.02 | 2.48 | 2.86 | 2.66 | 0.03 | -0.07 | 0.01 | 1.945 | 0.686 | 61.19 | 14.9 |
| 8.9 | 3.16 | 3.26 | 3.48 | -0.04 | 0.06 | -0.01 | 2.42 | 2.86 | 2.87 | 0.00 | -0.01 | -0.02 | 1.946 | 0.699 | 63.03 | 15.1 |
| 9.0 | 3.24 | 3.26 | 3.34 | -0.03 | 0.03 | 0.01 | 2.40 | 2.93 | 2.94 | -0.05 | 0.01 | -0.02 | 1.945 | 0.709 | 64.64 | 15.2 |
| 9.1 | 3.33 | 3.22 | 3.30 | 0.01 | 0.04 | -0.02 | 2.51 | 3.01 | 2.97 | -0.09 | 0.00 | -0.05 | 1.952 | 0.726 | 66.92 | 15.5 |
| 9.2 | 3.29 | 3.13 | 3.26 | 0.07 | 0.05 | 0.05 | 2.64 | 3.12 | 2.98 | -0.04 | 0.00 | -0.10 | 1.946 | 0.748 | 69.78 | 15.8 |
| 9.3 | 3.22 | 2.99 | 3.29 | 0.01 | 0.09 | 0.12 | 2.68 | 3.11 | 3.09 | -0.03 | 0.00 | -0.07 | 1.937 | 0.765 | 72.09 | 15.9 |
| 9.4 | 3.22 | 3.01 | 3.17 | 0.07 | 0.14 | 0.14 | 2.70 | 3.10 | 3.21 | -0.09 | 0.09 | 0.02 | 1.933 | 0.777 | 74.07 | 16.0 |
| 9.5 | 3.23 | 2.94 | 3.07 | 0.13 | 0.05 | 0.09 | 2.79 | 3.26 | 3.25 | -0.03 | 0.18 | 0.03 | 1.930 | 0.804 | 77.40 | 16.4 |
| 9.6 | 3.18 | 2.72 | 2.95 | 0.14 | -0.06 | 0.12 | 2.85 | 3.29 | 3.27 | 0.04 | 0.13 | 0.03 | 1.905 | 0.824 | 80.13 | 16.5 |
| 9.7 | 3.22 | 2.62 | 2.92 | 0.07 | -0.08 | 0.13 | 2.98 | 3.18 | 3.25 | 0.11 | 0.04 | 0.08 | 1.898 | 0.826 | 81.23 | 16.5 |
| 9.8 | 3.07 | 2.60 | 2.86 | 0.02 | 0.01 | 0.09 | 3.18 | 3.14 | 3.37 | 0.08 | 0.00 | 0.16 | 1.890 | 0.854 | 84.81 | 16.8 |
| 9.9 | 2.87 | 2.60 | 2.68 | -0.01 | 0.03 | -0.01 | 3.19 | 3.12 | 3.37 | 0.06 | 0.08 | 0.17 | 1.862 | 0.866 | 86.92 | 16.7 |
| 10.0 | 2.78 | 2.55 | 2.65 | 0.00 | -0.04 | -0.07 | 3.13 | 3.18 | 3.33 | 0.01 | 0.09 | 0.10 | 1.848 | 0.868 | 88.02 | 16.6 |
| 10.1 | 2.77 | 2.47 | 2.58 | 0.06 | -0.08 | -0.05 | 3.14 | 3.15 | 3.40 | 0.01 | 0.02 | 0.04 | 1.839 | 0.879 | 90.01 | 16.7 |
| 10.2 | 2.68 | 2.46 | 2.41 | 0.08 | -0.01 | -0.01 | 3.23 | 3.13 | 3.37 | 0.09 | -0.02 | 0.04 | 1.820 | 0.891 | 92.07 | 16.8 |
| 10.3 | 2.51 | 2.48 | 2.38 | 0.02 | 0.03 | -0.04 | 3.18 | 3.18 | 3.26 | 0.12 | 0.05 | 0.05 | 1.802 | 0.889 | 92.85 | 16.6 |
| 10.4 | 2.56 | 2.36 | 2.39 | -0.05 | -0.04 | -0.02 | 3.09 | 3.28 | 3.25 | 0.13 | 0.10 | 0.02 | 1.798 | 0.892 | 94.02 | 16.6 |
| 10.5 | 2.56 | 2.23 | 2.40 | -0.12 | -0.11 | -0.03 | 3.20 | 3.22 | 3.28 | 0.05 | 0.04 | 0.04 | 1.792 | 0.902 | 95.94 | 16.8 |
| 10.6 | 2.43 | 2.17 | 2.38 | -0.06 | -0.07 | -0.01 | 3.27 | 3.19 | 3.32 | -0.04 | -0.04 | 0.00 | 1.779 | 0.916 | 98.36 | 16.9 |
| 10.7 | 2.32 | 2.12 | 2.36 | 0.01 | -0.03 | 0.01 | 3.22 | 3.10 | 3.43 | -0.03 | -0.05 | 0.05 | 1.765 | 0.921 | 99.89 | 16.9 |
| 10.8 | 2.28 | 2.17 | 2.20 | 0.07 | 0.01 | -0.05 | 3.18 | 3.07 | 3.50 | 0.04 | -0.06 | 0.09 | 1.754 | 0.927 | 101.45 | 16.9 |
| 10.9 | 2.28 | 2.13 | 2.08 | -0.02 | 0.05 | -0.13 | 3.16 | 3.10 | 3.51 | 0.13 | -0.03 | 0.02 | 1.742 | 0.934 | 103.22 | 17.0 |
| 11.0 | 2.28 | 2.13 | 1.95 | -0.11 | 0.02 | -0.08 | 3.25 | 3.02 | 3.50 | 0.07 | 0.03 | -0.07 | 1.733 | 0.940 | 104.77 | 17.0 |
| 11.1 | 2.12 | 2.24 | 1.82 | -0.10 | 0.00 | 0.01 | 3.27 | 3.07 | 3.45 | 0.00 | -0.01 | -0.07 | 1.721 | 0.949 | 106.80 | 17.2 |
| 11.2 | 2.07 | 2.21 | 1.74 | -0.09 | 0.02 | 0.02 | 3.22 | 3.24 | 3.37 | -0.03 | -0.03 | 0.01 | 1.710 | 0.958 | 108.75 | 17.3 |
| 11.3 | 2.05 | 2.08 | 1.67 | -0.03 | 0.06 | -0.05 | 3.19 | 3.30 | 3.29 | -0.08 | -0.03 | -0.01 | 1.692 | 0.964 | 110.36 | 17.3 |
| 11.4 | 2.05 | 2.00 | 1.67 | 0.03 | 0.08 | 0.01 | 3.23 | 3.33 | 3.23 | 0.00 | 0.02 | -0.07 | 1.686 | 0.968 | 111.87 | 17.3 |
| 11.5 | 1.95 | 1.88 | 1.58 | -0.04 | 0.06 | 0.05 | 3.31 | 3.33 | 3.21 | 0.02 | 0.02 | -0.01 | 1.666 | 0.985 | 114.80 | 17.5 |
| 11.6 | 1.81 | 1.82 | 1.60 | -0.05 | 0.12 | 0.02 | 3.24 | 3.30 | 3.06 | -0.03 | 0.05 | 0.01 | 1.641 | 0.975 | 114.66 | 17.2 |
| 11.7 | 1.83 | 1.77 | 1.70 | -0.03 | 0.05 | 0.02 | 3.17 | 3.27 | 3.06 | -0.03 | 0.14 | 0.01 | 1.641 | 0.965 | 114.40 | 17.0 |
| 11.8 | 1.81 | 1.75 | 1.69 | -0.03 | 0.00 | 0.01 | 3.21 | 3.31 | 3.15 | -0.03 | 0.09 | 0.01 | 1.645 | 0.979 | 117.11 | 17.3 |
| 11.9 | 1.75 | 1.62 | 1.63 | -0.03 | 0.00 | 0.00 | 3.22 | 3.32 | 3.12 | -0.07 | 0.10 | 0.02 | 1.626 | 0.989 | 119.33 | 17.4 |
| 12.0 | 1.71 | 1.58 | 1.64 | 0.03 | -0.03 | -0.01 | 3.20 | 3.25 | 3.17 | -0.09 | 0.09 | 0.00 | 1.620 | 0.990 | 120.43 | 17.4 |
| 12.1 | 1.70 | 1.50 | 1.56 | 0.07 | -0.02 | -0.01 | 3.23 | 3.25 | 3.17 | -0.05 | 0.09 | 0.00 | 1.608 | 1.000 | 122.65 | 17.6 |
| 12.2 | 1.64 | 1.46 | 1.54 | 0.08 | -0.05 | -0.01 | 3.28 | 3.16 | 3.16 | -0.02 | 0.08 | -0.04 | 1.598 | 1.002 | 123.90 | 17.6 |
| 12.3 | 1.52 | 1.47 | 1.51 | 0.09 | -0.07 | 0.05 | 3.30 | 3.15 | 3.17 | 0.03 | 0.05 | -0.02 | 1.588 | 1.010 | 125.94 | 17.7 |
| 12.5 | 1.46 | 1.48 | 1.46 | -0.03 | 0.01 | 0.02 | 3.21 | 3.09 | 3.24 | 0.06 | 0.04 | 0.05 | 1.577 | 1.010 | 127.90 | 17.6 |
| 13.0 | 1.15 | 1.23 | 1.13 | 0.05 | 0.00 | 0.01 | 3.33 | 3.35 | 3.16 | 0.14 | -0.02 | 0.00 | 1.525 | 1.076 | 141.74 | 19.0 |
| 13.5 | 0.69 | 0.68 | 0.82 | -0.04 | -0.06 | 0.04 | 3.12 | 3.33 | 3.16 | -0.03 | -0.01 | 0.00 | 1.416 | 1.130 | 154.63 | 20.4 |
| 14.0 | 0.52 | 0.45 | 0.59 | -0.02 | 0.00 | 0.04 | 2.75 | 3.00 | 3.02 | 0.02 | 0.07 | 0.02 | 1.321 | 1.107 | 157.07 | 20.1 |
| 14.5 | 0.45 | 0.27 | 0.34 | -0.11 | -0.13 | -0.01 | 2.57 | 2.74 | 2.79 | 0.01 | 0.00 | 0.08 | 1.242 | 1.088 | 159.96 | 20.0 |
| 15.0 | 0.41 | 0.10 | 0.20 | 0.00 | -0.01 | -0.08 | 2.43 | 2.46 | 2.52 | -0.03 | -0.02 | -0.05 | 1.165 | 1.060 | 161.08 | 19.8 |
| 15.5 | 0.33 | -0.02 | 0.06 | 0.00 | -0.05 | -0.05 | 2.34 | 2.26 | 2.35 | 0.01 | 0.00 | 0.02 | 1.105 | 1.047 | 164.53 | 20.1 |
| 16.0 | 0.19 | 0.07 | -0.03 | 0.00 | -0.01 | 0.01 | 2.16 | 1.97 | 2.11 | -0.04 | -0.08 | 0.01 | 1.039 | 1.001 | 162.36 | 19.5 |
| 16.5 | 0.14 | 0.08 | -0.01 | 0.00 | 0.05 | 0.02 | 2.05 | 1.90 | 1.93 | -0.03 | 0.02 | 0.00 | 1.008 | 0.973 | 162.65 | 19.0 |
| 17.0 | 0.18 | 0.10 | -0.05 | 0.03 | -0.06 | 0.01 | 1.98 | 1.77 | 1.80 | -0.01 | 0.01 | 0.03 | 0.981 | 0.942 | 162.24 | 18.5 |
| 17.5 | 0.00 | 0.04 | -0.02 | 0.00 | 0.08 | -0.05 | 1.86 | 1.66 | 1.65 | -0.03 | -0.03 | 0.01 | 0.930 | 0.926 | 164.26 | 18.8 |
| 18.0 | -0.04 | -0.04 | -0.01 | 0.04 | -0.01 | -0.01 | 1.67 | 1.61 | 1.50 | -0.02 | 0.02 | -0.04 | 0.885 | 0.902 | 164.50 | 18.9 |
| 18.5 | 0.03 | 0.00 | 0.06 | 0.03 | -0.02 | 0.02 | 1.55 | 1.41 | 1.42 | 0.04 | 0.04 | -0.03 | 0.864 | 0.846 | 158.56 | 17.5 |
| 19.0 | 0.01 | 0.03 | 0.06 | 0.00 | 0.00 | 0.01 | 1.49 | 1.39 | 1.35 | 0.02 | -0.01 | 0.02 | 0.849 | 0.830 | 159.78 | 17.3 |
| 19.5 | -0.03 | -0.02 | 0.01 | 0.00 | -0.02 | -0.01 | 1.41 | 1.30 | 1.27 | 0.02 | 0.00 | 0.02 | 0.811 | 0.819 | 161.94 | 17.9 |
| 20.0 | -0.08 | 0.03 | 0.07 | 0.03 | -0.02 | 0.01 | 1.26 | 1.20 | 1.27 | 0.01 | 0.01 | 0.02 | 0.789 | 0.787 | 159.61 | 17.4 |
| 20.5 | -0.08 | 0.03 | 0.04 | 0.01 | 0.00 | 0.00 | 1.23 | 1.13 | 1.18 | 0.00 | 0.00 | 0.03 | 0.769 | 0.769 | 159.71 | 17.3 |
| 21.0 | -0.02 | 0.06 | -0.01 | 0.03 | -0.01 | -0.04 | 1.10 | 1.07 | 1.13 | 0.03 | 0.00 | -0.01 | 0.744 | 0.739 | 157.25 | 17.1 |
| 21.5 | 0.00 | 0.06 | 0.05 | 0.00 | -0.01 | -0.01 | 1.05 | 1.01 | 1.02 | 0.02 | 0.00 | -0.02 | 0.730 | 0.702 | 153.07 | 16.2 |
| 22.0 | 0.03 | 0.08 | 0.02 | -0.01 | 0.01 | -0.01 | 0.97 | 1.00 | 0.99 | 0.02 | -0.01 | 0.02 | 0.718 | 0.688 | 153.50 | 16.2 |
| 22.5 | 0.00 | 0.08 | 0.05 | -0.02 | -0.01 | -0.02 | 0.89 | 0.95 | 0.93 | 0.01 | -0.01 | -0.01 | 0.697 | 0.663 | 151.22 | 16.1 |
| 23.0 | 0.05 | 0.07 | 0.02 | -0.01 | 0.00 | 0.01 | 0.88 | 0.90 | 0.90 | 0.01 | -0.01 | 0.00 | 0.684 | 0.651 | 151.74 | 16.1 |
| 23.5 | 0.05 | 0.07 | 0.06 | -0.01 | 0.00 | 0.00 | 0.82 | 0.81 | 0.84 | -0.01 | -0.01 | 0.00 | 0.664 | 0.619 | 147.53 | 15.7 |
| 24.0 | 0.05 | 0.08 | 0.03 | 0.00 | 0.00 | -0.01 | 0.76 | 0.80 | 0.80 | 0.01 | -0.02 | 0.00 | 0.650 | 0.608 | 147.97 | 16.0 |
| 24.5 | 0.07 | 0.08 | 0.04 | -0.03 | 0.01 | 0.01 | 0.75 | 0.78 | 0.72 | 0.00 | 0.00 | 0.00 | 0.639 | 0.586 | 145.52 | 15.7 |
| 25.0 | 0.07 | 0.04 | 0.02 | -0.02 | -0.01 | -0.01 | 0.69 | 0.74 | 0.72 | 0.00 | 0.00 | -0.01 | 0.617 | 0.581 | 147.18 | 16.4 |

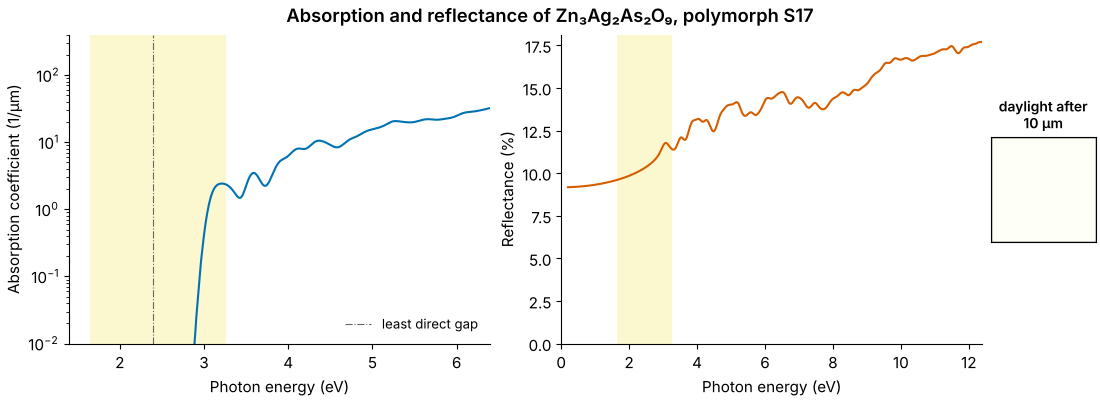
The absorption coefficient of the mean permittivity (left), and the reflectance face on as a mean over polarisations, smoothed by 0.05 eV (middle), moved up by 1.31 eV to HSE06's gap. Yellow marks the visible range. The square is the colour of daylight after 10 µm of the crystal, with no loss to reflection.

Daylight that has passed 10 µm of the crystal has the CIELAB coordinates L* 100, a* -3, b* 4, which is pale yellow-green. With no shift it has L* 0, a* 0, b* 0, which is black. Daylight and the eye are the CIE's standards, D65 and the observer of 1931.

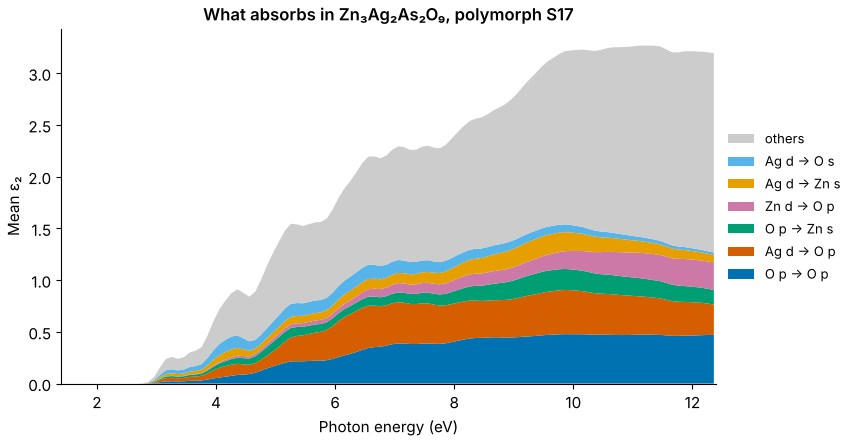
The mean ε₂, moved up by 1.31 eV to HSE06's gap, smoothed by 0.1 eV and split by the shells on which its transitions start and end. The shares are those at the coarser mesh's points, by the states' weights in the atoms' spheres.

#### Energy loss and films

A fast electron loses energy in proportion to −Im(1/ε), which peaks at a plasmon, where ε₁ passes through zero. A peak at which ε₁ stays far from zero comes from transitions between bands, and the main plasmon can lie above the range shown. Local fields, which are left out, move such peaks, and transitions above 30 eV count here only by their static part. The curve is highest near the end of its range, and isn't reliable there, since local fields can damp such a rise strongly and the calculated bands are running out.

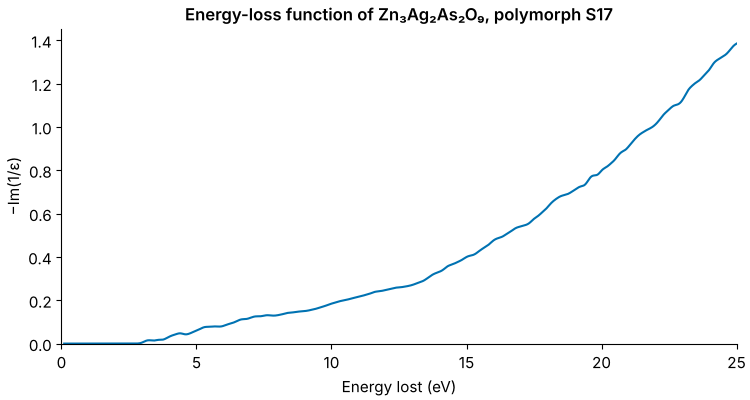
The loss function of the mean permittivity, as fast electrons would see it at small angles, moved up by 1.31 eV to HSE06's gap, smoothed by 0.1 eV.

A free-standing film of thickness d passes the share |(1 − r²) e^(iδ) / (1 − r² e^(2iδ))|² of the light, with r = (√ε − 1)/(√ε + 1) and δ = 2π √ε d/λ. The table gives it in %, for the mean permittivity.

| Wavelength (nm) | 50 nm | 200 nm | 1000 nm |
| --- | --- | --- | --- |
| 193 | 15.3 | 0.1 | 0.0 |
| 248 | 38.8 | 3.3 | 0.0 |
| 355 | 58.3 | 46.4 | 9.2 |
| 405 | 59.2 | 73.5 | 23.8 |
| 486 | 67.9 | 68.4 | 99.2 |
| 589 | 73.7 | 75.4 | 67.2 |
| 656 | 76.9 | 89.6 | 87.9 |
| 1064 | 88.7 | 77.6 | 69.0 |
| 1550 | 94.2 | 69.0 | 70.3 |
| 2500 | 97.6 | 77.4 | 69.1 |

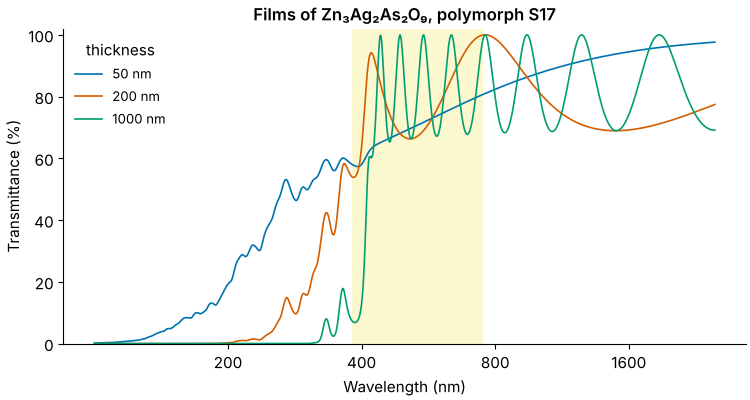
The transmittance of free-standing films of fine grains, with their interference fringes, moved up by 1.31 eV to HSE06's gap. Yellow marks the visible range.

#### Refractive index

Under the gap the principal indices are the roots of the tensor's eigenvalues, and the birefringence is the greatest less the least. The lattice's part, which lowers the index in the infrared, is left out.

| Wavelength (nm) | Least | Middle | Greatest | Mean | Birefringence |
| --- | --- | --- | --- | --- | --- |
| 589 | 1.914 | 1.921 | 1.927 | 1.920 | 0.013 |
| 656 | 1.902 | 1.910 | 1.915 | 1.909 | 0.013 |
| 1064 | 1.875 | 1.884 | 1.889 | 1.883 | 0.013 |
| 1550 | 1.868 | 1.877 | 1.881 | 1.875 | 0.013 |
| 2500 | 1.864 | 1.873 | 1.877 | 1.871 | 0.013 |
| 5000 | 1.862 | 1.871 | 1.875 | 1.869 | 0.013 |

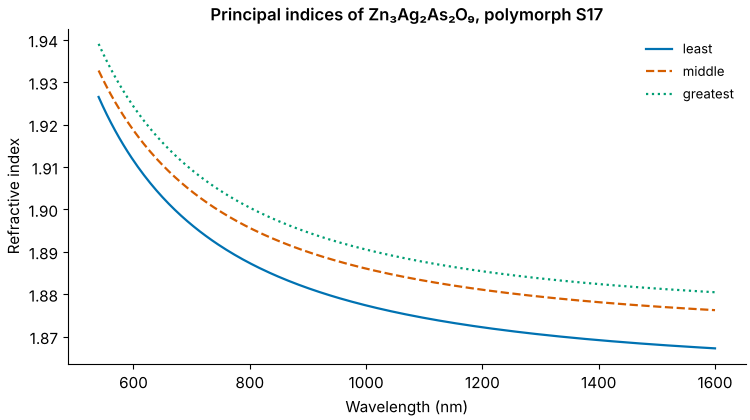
The three principal refractive indices where the crystal doesn't absorb by direct transitions, moved up by 1.31 eV to HSE06's gap. The lattice's part is left out.

Up to 1.80 eV the mean permittivity fits Sellmeier's form n² = 2.4403 + 1.0512 λ²/(λ² − 0.05434), with λ in µm, and misses by 2.7e-05 as a root mean square. From it come the group index, n − λ dn/dλ, and the dispersion of the group velocity, λ³/(2πc²) d²n/dλ². The lattice's part, which turns the dispersion negative in the infrared, is left out.

| Wavelength (nm) | Index | Group index | Dispersion (fs²/mm) |
| --- | --- | --- | --- |
| 1064 | 1.883 | 1.912 | 178 |
| 1550 | 1.875 | 1.888 | 112 |
| 2500 | 1.871 | 1.876 | 67 |

#### Excitons

The band structure's run gave the edges' curvatures along x, y and z, as inverse masses in units of the free electron's: 0.210, 0.157, 0.136 for holes and 3.328, 3.360, 3.444 for electrons. Their means are 0.168 and 3.377, so the reduced mass is μ = 1/(0.168 + 3.377) = 0.282. With the electronic permittivity ε = 3.49, the hydrogen model binds an exciton by 13.606 eV × μ/ε² = 315 meV, at a radius of 0.529 Å × ε/μ = 6.5 Å. That radius is under 8 Å, the least at which the model is trusted here, so the number only says that the exciton is tightly bound.

#### As a solar absorber

A film of thickness d with a mirror behind it absorbs the share 1 − exp(−2αd) of each energy in the standard spectrum AM1.5G (ASTM G173, 1000 W/m²), which gives its short-circuit current J. Its dark current is taken as the emission of a perfect absorber with its gap of 2.3958 eV, without spin–orbit coupling, at 300 K: J₀ = 2πq (kT)³ (x² + 2x + 2) exp(−x)/(h³c²) = 1.36e-34 mA/cm², with q the electron's charge and x the gap over kT. So a weak edge lowers the current, and isn't allowed to raise the open-circuit voltage, V = kT ln(J/J₀ + 1)/q. The efficiency is the greatest power on the diode's curve, J × V × the fill factor, over the sunlight's. All the sunlight above the gap would give 7.6 mA/cm² and 14.6%, which is Shockley and Queisser's limit. Defects, reflection and transport are left out.

| Thickness (nm) | J (mA/cm²) | Share of the light above the gap (%) | V (V) | Fill factor | Efficiency (%) |
| --- | --- | --- | --- | --- | --- |
| 50 | 0.35 | 5 | 1.989 | 0.931 | 0.6 |
| 100 | 0.62 | 8 | 2.004 | 0.932 | 1.2 |
| 200 | 1.02 | 14 | 2.017 | 0.932 | 1.9 |
| 500 | 1.60 | 21 | 2.028 | 0.932 | 3.0 |
| 1000 | 1.89 | 25 | 2.033 | 0.932 | 3.6 |
| 2000 | 2.07 | 27 | 2.035 | 0.933 | 3.9 |
| 5000 | 2.24 | 30 | 2.037 | 0.933 | 4.3 |

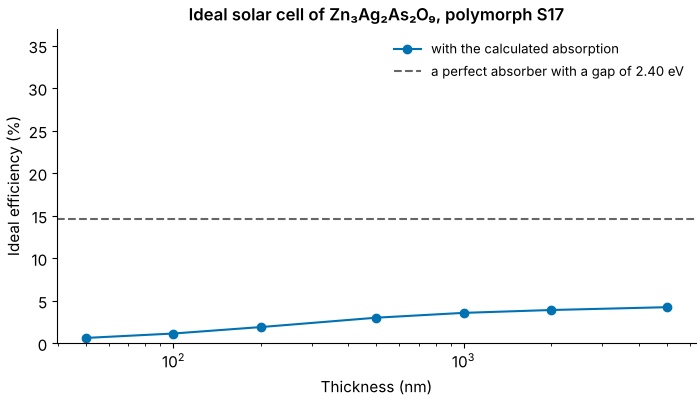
An ideal solar cell's efficiency against the film's thickness, with two passes of the light and a perfect absorber's dark current.

#### Error bars

Each value was found again from the coarser mesh's spectrum, and with the gap raised by its own error bar. Its error bar is the root of the sum of the two changes' squares. That covers the sampling of the Brillouin zone alone. The last column has each value with r²SCAN+rVV10's own gap, and so shows how much it hangs on the functional. Neither covers excitons, local fields or the lattice's motion.

|  | Finer mesh | Coarser mesh | Gap raised by its error bar | ± | With no shift |
| --- | --- | --- | --- | --- | --- |
| Mean electronic permittivity after the shift | 3.491 | 3.632 | 3.481 | 0.141 | 3.932 |
| Least principal permittivity | 3.464 | 3.388 | 3.454 | 0.077 | 3.902 |
| Greatest principal permittivity | 3.513 | 3.762 | 3.503 | 0.249 | 3.958 |
| Mean index at 589 nm | 1.9204 | 1.9718 | 1.9166 | 0.0515 | – |
| Birefringence at 589 nm without local fields | 0.0127 | 0.1288 | 0.0127 | 0.1161 | – |
| Energy at which absorption first reaches 1 per µm (eV) | 3.046 | 2.844 | 3.082 | 0.205 | 1.789 |
| Absorption 0.5 eV above the least direct gap (1/µm) | 0.01 | 1.65 | 0.01 | 1.64 | 0.01 |
| Absorption 1 eV above the least direct gap (1/µm) | 1.56 | 2.44 | 1.58 | 0.88 | 0.93 |
| Ideal solar efficiency of a 500 nm film (%) | 3.02 | 5.36 | 2.76 | 2.36 | 12.51 |
| Ideal solar efficiency of a 2 µm film (%) | 3.92 | 6.80 | 3.60 | 2.89 | 16.46 |
| Solar limit of a perfect absorber with the same gap (%) | 14.59 | 14.59 | 13.88 | 0.71 | 32.52 |
| Reflectance at 589 nm (%) | 9.93 | 10.69 | 9.88 | 0.76 | 12.42 |

The error bar of HSE06's gaps is the 0.0366 eV between its two meshes, and covers the mesh alone.

#### Limits

The shift rests on HSE06. Another hybrid can give another gap, which the error bars don't cover.

The exciton's radius is too small for the hydrogen model, so its binding is only a rough size.

Local fields differ between the axes, so they can change the birefringence by far more than its error bar here. A self-consistent response to a field includes them, and this spectrum doesn't.

Gaussians at a few k-points give the absorption just above the edge as separate bumps, and what they spill under the least direct gap is cut from ε₂ but kept in ε₁. So the onset and any thin film's efficiency are rough.



Further known sources of error: the limited number of empty bands.

## Carrier masses of Zn3Ag2As2O9 (S17)

The bands are VASP's, in r²SCAN, with a Hubbard U where the polymorph has one.

The values are those of state S17, which stands for the polymorph.

### The bands

The cell, in Å, is the one relaxed in r²SCAN+rVV10, with 64 atoms. Tensors below are in its Cartesian frame, directions in square brackets are the nearest short multiples of its vectors, within 8°, and k-points are fractions of its reciprocal vectors.

```
    7.7945    -0.0045     0.0026
   -0.1052     9.8175    -0.0102
   -0.1917    -0.1622    10.4682
```

The density was found in r²SCAN without spin–orbit coupling, in VASP, with plane waves to 500 eV on a 4×3×3 mesh. rVV10, which serves the forces, is left out.

VASP printed these iterations, with the energy, its change and the residuals:

```
       N       E                     dE             d eps       ncg     rms          rms(c)
DAV:   1    -0.674726808423E+03   -0.67473E+03   -0.15229E+01 22984   0.250E+01    0.401E+00
DAV:   2    -0.674503447930E+03    0.22336E+00   -0.21233E+00 20664   0.205E+01    0.168E+00
DAV:   3    -0.674512202964E+03   -0.87550E-02   -0.23780E-01 25696   0.454E+00    0.893E-01
DAV:   4    -0.674509824172E+03    0.23788E-02   -0.31414E-02 23400   0.228E+00    0.257E-01
DAV:   5    -0.674510392655E+03   -0.56848E-03   -0.13890E-02 19328   0.117E+00    0.832E-02
DAV:   6    -0.674510472278E+03   -0.79623E-04   -0.28551E-03 15256   0.772E-01    0.389E-02
DAV:   7    -0.674510462019E+03    0.10258E-04   -0.53426E-04 12480   0.327E-01    0.168E-02
DAV:   8    -0.674510473158E+03   -0.11138E-04   -0.27176E-04 10048   0.122E-01    0.102E-02
DAV:   9    -0.674510470115E+03    0.30423E-05   -0.76151E-05  9472   0.112E-01
   1 F= -.67451047E+03 E0= -.67451047E+03  d E =-.401677E-22
```

Transport needs the bands' slopes within a few kT of each edge, which a uniform mesh smooths over where a valley is narrow. So the levels were found on a 6×4×4 mesh, and its spacing was then halved, up to three times, wherever a band bends sharply near an edge. That gave 102 distinct k-points, 52 of them on the uniform mesh. 25 valence and 2 conduction bands come within 1.2 eV of the edges, and BoltzTraP2 fitted each by a Fourier series that reaches 173 Å in real space. The density, the levels and the fit took 14846 s on 16 CPUs (AMD EPYC).

These are the levels in eV that VASP returned at those k-points, beginning with the nearest to either edge. V1 is the highest valence level and C1 the lowest conduction level.

| k | V3 | V2 | V1 | C1 | C2 |
| --- | --- | --- | --- | --- | --- |
| (0, 0, 0) | 3.0879 | 3.1666 | 3.2649 | 4.3982 | 6.6861 |
| (0, 0, 0.062) | 3.0897 | 3.1664 | 3.2642 | 4.4166 | 6.6023 |
| (0, 0.125, 0.125) | 3.0904 | 3.1629 | 3.2641 | 4.5477 | 6.4548 |
| (0, 0.062, 0) | 3.0874 | 3.1661 | 3.2641 | 4.4186 | 6.6487 |
| (0.042, 0, 0) | 3.0877 | 3.1662 | 3.2640 | 4.4124 | 6.6885 |
| (0.042, 0, −0.062) | 3.0899 | 3.1654 | 3.2634 | 4.4301 | 6.6097 |
| (0.083, 0.125, 0.125) | 3.0856 | 3.1650 | 3.2626 | 4.6012 | 6.4632 |
| (0.042, −0.062, 0) | 3.0877 | 3.1654 | 3.2625 | 4.4323 | 6.6509 |
| (0, 0, 0.125) | 3.0946 | 3.1655 | 3.2621 | 4.4704 | 6.4442 |
| (0, 0.062, −0.062) | 3.0893 | 3.1662 | 3.2616 | 4.4367 | 6.5896 |
| (0.042, 0.062, −0.062) | 3.0891 | 3.1656 | 3.2616 | 4.4504 | 6.5970 |
| (0, 0.125, 0) | 3.0860 | 3.1646 | 3.2615 | 4.4782 | 6.5303 |
| (0.083, 0, 0) | 3.0870 | 3.1652 | 3.2615 | 4.4543 | 6.6949 |
| (0.083, 0.125, 0) | 3.0838 | 3.1641 | 3.2605 | 4.5326 | 6.5508 |
| (0, 0.125, 0.25) | 3.1013 | 3.1604 | 3.2601 | 4.7401 | 6.1134 |
| (0.083, 0, −0.125) | 3.0951 | 3.1620 | 3.2593 | 4.5220 | 6.4675 |
| (0.083, −0.125, −0.125) | 3.0940 | 3.1578 | 3.2587 | 4.5961 | 6.4790 |
| (0.083, 0, 0.125) | 3.0922 | 3.1655 | 3.2583 | 4.5257 | 6.4543 |
| (0, 0.25, 0.125) | 3.0820 | 3.1586 | 3.2579 | 4.7605 | 6.1978 |
| (0.083, −0.125, 0) | 3.0870 | 3.1620 | 3.2557 | 4.5305 | 6.5444 |
| (0.083, −0.125, −0.25) | 3.1073 | 3.1517 | 3.2556 | 4.7822 | 6.1419 |
| (0, 0.25, 0.25) | 3.0864 | 3.1589 | 3.2550 | 4.9364 | 6.1989 |
| (0, 0, 0.25) | 3.1094 | 3.1626 | 3.2548 | 4.6694 | 6.0766 |
| (0.167, 0.125, 0) | 3.0810 | 3.1607 | 3.2547 | 4.6827 | 6.6007 |
| (0.083, 0.25, 0) | 3.0788 | 3.1595 | 3.2537 | 4.7454 | 6.1971 |
| (0, 0.25, 0) | 3.0809 | 3.1586 | 3.2534 | 4.6970 | 6.1722 |
| (0.167, 0, 0) | 3.0840 | 3.1618 | 3.2533 | 4.6102 | 6.7078 |
| (0.083, 0, −0.25) | 3.1112 | 3.1565 | 3.2529 | 4.7135 | 6.1043 |
| (0.083, 0.125, −0.125) | 3.0914 | 3.1625 | 3.2528 | 4.5976 | 6.4721 |
| (0, 0.125, −0.125) | 3.0922 | 3.1654 | 3.2525 | 4.5473 | 6.4484 |
| (0.083, −0.25, −0.125) | 3.0885 | 3.1515 | 3.2518 | 4.8030 | 6.2189 |
| (0.167, 0, −0.125) | 3.0913 | 3.1578 | 3.2517 | 4.6702 | 6.5165 |
| (0.083, 0, 0.25) | 3.1058 | 3.1636 | 3.2515 | 4.7197 | 6.0944 |
| (0.167, 0, 0.125) | 3.0888 | 3.1619 | 3.2507 | 4.6767 | 6.4947 |
| (0.167, 0.25, 0.25) | 3.0729 | 3.1660 | 3.2492 | 5.1001 | 6.2651 |
| (0.167, 0.25, 0) | 3.0777 | 3.1566 | 3.2491 | 4.8798 | 6.2656 |
| (0.167, 0.125, −0.125) | 3.0887 | 3.1568 | 3.2486 | 4.7407 | 6.5213 |
| (0, 0, 0.375) | 3.1226 | 3.1599 | 3.2474 | 4.9564 | 5.6946 |
| (0.167, 0, −0.25) | 3.1070 | 3.1500 | 3.2470 | 4.8450 | 6.1744 |
| (0.083, −0.25, 0) | 3.0833 | 3.1547 | 3.2470 | 4.7423 | 6.1933 |
| (0.083, −0.125, 0.125) | 3.0919 | 3.1640 | 3.2468 | 4.5991 | 6.4579 |
| (0.083, 0, −0.375) | 3.1250 | 3.1524 | 3.2461 | 4.9929 | 5.7271 |
| (0, 0.375, 0) | 3.0748 | 3.1509 | 3.2460 | 5.0105 | 5.7752 |
| (0.167, −0.125, 0) | 3.0851 | 3.1588 | 3.2457 | 4.6787 | 6.5888 |
| (0.167, 0, 0.25) | 3.1007 | 3.1594 | 3.2453 | 4.8562 | 6.1560 |
| (0.25, 0, 0) | 3.0784 | 3.1587 | 3.2447 | 4.8396 | 6.6285 |
| (0, 0, 0.5) | 3.1275 | 3.1591 | 3.2442 | 5.2364 | 5.3846 |
| (0.25, 0, −0.125) | 3.0827 | 3.1554 | 3.2434 | 4.8911 | 6.5468 |
| (0.083, 0.25, −0.125) | 3.0851 | 3.1587 | 3.2433 | 4.8036 | 6.2327 |
| (0, 0.5, 0) | 3.0721 | 3.1471 | 3.2432 | 5.3626 | 5.3970 |
| (0.25, 0.125, −0.125) | 3.0839 | 3.1509 | 3.2430 | 4.9548 | 6.5577 |
| (0.167, −0.25, −0.25) | 3.0997 | 3.1379 | 3.2418 | 5.0889 | 6.2893 |
| (0, 0.125, −0.25) | 3.1046 | 3.1655 | 3.2418 | 4.7388 | 6.1165 |
| (0, 0.25, −0.125) | 3.0840 | 3.1622 | 3.2412 | 4.7583 | 6.2074 |
| (0.083, −0.375, 0) | 3.0776 | 3.1473 | 3.2407 | 5.0489 | 5.8028 |
| (0.167, 0, 0.5) | 3.1211 | 3.1472 | 3.2391 | 5.3671 | 5.5178 |
| (0.083, 0.125, −0.375) | 3.1136 | 3.1583 | 3.2389 | 5.0524 | 5.7740 |
| (0.333, 0, 0) | 3.0716 | 3.1567 | 3.2386 | 5.1162 | 6.3902 |
| (0.167, −0.125, 0.125) | 3.0903 | 3.1589 | 3.2385 | 4.7431 | 6.4989 |
| (0, 0.125, −0.375) | 3.1146 | 3.1631 | 3.2374 | 5.0169 | 5.7431 |
| (0.083, 0.375, −0.125) | 3.0802 | 3.1511 | 3.2369 | 5.1014 | 5.8482 |
| (0.083, −0.125, 0.25) | 3.1042 | 3.1637 | 3.2369 | 4.7867 | 6.1348 |
| (0.167, 0.25, 0.5) | 3.0889 | 3.1553 | 3.2368 | 5.5577 | 5.7138 |
| (0.167, −0.25, 0) | 3.0838 | 3.1508 | 3.2365 | 4.8737 | 6.2584 |
| (0.25, −0.125, 0) | 3.0788 | 3.1571 | 3.2361 | 4.8989 | 6.6106 |
| (0, 0.25, 0.5) | 3.0965 | 3.1593 | 3.2359 | 5.4459 | 5.5883 |
| (0.333, 0.25, 0) | 3.0747 | 3.1465 | 3.2356 | 5.3310 | 6.4734 |
| (0, 0.375, −0.125) | 3.0750 | 3.1563 | 3.2356 | 5.0624 | 5.8206 |
| (0.333, 0.25, 0.25) | 3.0645 | 3.1562 | 3.2354 | 5.5103 | 6.4371 |
| (0.333, 0, 0.25) | 3.0803 | 3.1494 | 3.2349 | 5.3116 | 6.3443 |
| (0.333, 0, −0.25) | 3.0793 | 3.1475 | 3.2349 | 5.2947 | 6.3529 |
| (0.5, 0, 0) | 3.0647 | 3.1552 | 3.2345 | 5.6566 | 5.8533 |
| (0.167, 0.25, −0.25) | 3.0950 | 3.1469 | 3.2342 | 5.0882 | 6.2908 |
| (0.333, 0.25, 0.5) | 3.0741 | 3.1399 | 3.2340 | 5.8657 | 6.0429 |
| (0.167, 0.5, 0) | 3.0768 | 3.1437 | 3.2329 | 5.4903 | 5.5289 |
| (0.333, 0.25, −0.25) | 3.0912 | 3.1247 | 3.2328 | 5.4945 | 6.4524 |
| (0.167, −0.25, 0.5) | 3.1021 | 3.1359 | 3.2321 | 5.5711 | 5.7071 |
| (0.5, 0, 0.25) | 3.0652 | 3.1471 | 3.2316 | 5.7910 | 6.0017 |
| (0.333, 0, 0.5) | 3.0863 | 3.1418 | 3.2315 | 5.7097 | 5.8723 |
| (0.5, 0.25, 0.5) | 3.0616 | 3.1301 | 3.2310 | 6.1563 | 6.4395 |
| (0.333, −0.25, 0.5) | 3.0803 | 3.1246 | 3.2303 | 5.8837 | 6.0314 |
| (0.5, 0, 0.5) | 3.0633 | 3.1415 | 3.2288 | 6.0352 | 6.3051 |
| (0.5, 0.25, −0.25) | 3.0752 | 3.1247 | 3.2287 | 5.9311 | 6.1605 |
| (0, 0.5, 0.25) | 3.0746 | 3.1614 | 3.2286 | 5.5413 | 5.5800 |
| (0.167, 0.5, −0.25) | 3.0932 | 3.1331 | 3.2286 | 5.6555 | 5.7003 |
| (0.333, −0.25, −0.25) | 3.0767 | 3.1389 | 3.2279 | 5.4899 | 6.4423 |
| (0, 0.25, −0.25) | 3.0900 | 3.1678 | 3.2275 | 4.9318 | 6.2019 |
| (0.5, 0.25, 0.25) | 3.0599 | 3.1451 | 3.2273 | 5.9357 | 6.1599 |
| (0.5, 0.5, 0.5) | 3.0597 | 3.1291 | 3.2261 | 6.4009 | 6.5919 |
| (0.333, 0.5, 0.5) | 3.0680 | 3.1355 | 3.2251 | 6.2162 | 6.3763 |
| (0.5, 0.25, 0) | 3.0660 | 3.1463 | 3.2246 | 5.8065 | 6.0196 |
| (0.333, 0.5, −0.25) | 3.0880 | 3.1186 | 3.2235 | 5.9597 | 6.0204 |
| (0.333, −0.25, 0.25) | 3.0824 | 3.1306 | 3.2230 | 5.5013 | 6.4443 |
| (0.167, 0.5, 0.5) | 3.0821 | 3.1525 | 3.2219 | 5.9906 | 6.1169 |
| (0.333, −0.25, 0) | 3.0713 | 3.1495 | 3.2212 | 5.3185 | 6.4338 |
| (0, 0.5, 0.5) | 3.0887 | 3.1622 | 3.2199 | 5.9051 | 6.0136 |
| (0.167, −0.25, 0.25) | 3.0898 | 3.1563 | 3.2192 | 5.0940 | 6.2718 |
| (0.5, 0.5, 0.25) | 3.0665 | 3.1334 | 3.2188 | 6.2489 | 6.3822 |
| (0.333, 0.5, 0) | 3.0766 | 3.1380 | 3.2181 | 5.8236 | 5.8754 |
| (0.167, 0.5, 0.25) | 3.0661 | 3.1723 | 3.2166 | 5.6610 | 5.7027 |
| (0.333, 0.5, 0.25) | 3.0646 | 3.1550 | 3.2142 | 5.9677 | 6.0252 |
| (0.5, 0.5, 0) | 3.0697 | 3.1370 | 3.2135 | 6.1494 | 6.2670 |

BoltzTraP2 returned 3.2650 eV for the valence band's top and 4.3982 eV for the conduction band's bottom. Their difference is a gap of 1.133 eV, against 1.087 eV in the run that relaxed the cell, which had rVV10 and other settings. A semilocal gap is too narrow, and a hybrid functional widens it by mixing in exact exchange. In separate runs in our DFT code, the dielectric-dependent hybrid of r²SCAN made this state's gap 2.314 eV wider than r²SCAN did, so for transport the two sides were moved that much further apart. That matters only for carriers that heat excites across it, and leaves the masses as they are.

A series can swing between its points, so 24 further k-points beside the edges were calculated and kept out of the fit:

| k | V1 calculated | V1 fitted | C1 calculated | C1 fitted |
| --- | --- | --- | --- | --- |
| (−0.007, 0.007, −0.018) | 3.2648 | 3.2647 | 4.4004 | 4.4004 |
| (0.019, −0.039, −0.013) | 3.2644 | 3.2644 | 4.4098 | 4.4100 |
| (−0.047, −0.024, 0.048) | 3.2632 | 3.2631 | 4.4298 | 4.4297 |
| (0.038, −0.102, 0.088) | 3.2556 | 3.2556 | 4.4988 | 4.4987 |
| (−0.007, 0.007, 0.232) | 3.2566 | 3.2565 | 4.6351 | 4.6374 |
| (0.019, −0.039, 0.237) | 3.2517 | 3.2517 | 4.6540 | 4.6542 |
| (−0.047, −0.024, 0.298) | 3.2497 | 3.2496 | 4.7858 | 4.7737 |
| (0.038, −0.102, 0.338) | 3.2386 | 3.2387 | 4.9180 | 4.9238 |
| (−0.007, 0.257, −0.018) | 3.2513 | 3.2513 | 4.7144 | 4.7116 |
| (0.019, 0.211, −0.013) | 3.2558 | 3.2558 | 4.6194 | 4.6243 |
| (−0.047, 0.226, 0.048) | 3.2549 | 3.2549 | 4.6699 | 4.6734 |
| (0.038, 0.148, 0.088) | 3.2637 | 3.2636 | 4.5552 | 4.5562 |
| (−0.007, 0.257, 0.232) | 3.2549 | 3.2550 | 4.9204 | 4.9192 |
| (0.019, 0.211, 0.237) | 3.2585 | 3.2587 | 4.8426 | 4.8298 |
| (−0.047, 0.226, 0.298) | 3.2521 | 3.2522 | 4.9939 | 5.0155 |
| (0.038, 0.148, 0.338) | 3.2545 | 3.2543 | 4.9657 | 4.9927 |
| (0.159, 0.007, −0.018) | 3.2544 | 3.2543 | 4.5947 | 4.5945 |
| (0.185, −0.039, −0.013) | 3.2495 | 3.2494 | 4.6631 | 4.6651 |
| (0.12, −0.024, 0.048) | 3.2563 | 3.2564 | 4.5246 | 4.5265 |
| (0.205, −0.102, 0.088) | 3.2393 | 3.2393 | 4.7820 | 4.7827 |
| (0.159, 0.007, −0.268) | 3.2465 | 3.2466 | 4.8638 | 4.8664 |
| (0.185, −0.039, −0.263) | 3.2455 | 3.2454 | 4.9142 | 4.9131 |
| (0.12, −0.024, −0.202) | 3.2538 | 3.2538 | 4.6803 | 4.6800 |
| (0.205, −0.102, −0.162) | 3.2449 | 3.2447 | 4.8432 | 4.8184 |

Over all the bands, weighted by how near each level is to its edge, the root mean square miss is 0.8 meV. The series doesn't overshoot the calculated edges.

### Valleys and band edges

A valley is a minimum of a band's distance from the gap. Minima with a barrier of under 15 meV between them count as one valley, which is placed at a point of symmetry if it holds one, and its depth is that of its lowest point. These lie within 0.3 eV of their edge. Copies are those that symmetry makes, less any that are joined in that way, and more copies or bands hold more carriers at the same energy.

| Carriers | k | Depth (eV) | Copies | Bands |
| --- | --- | --- | --- | --- |
| holes | (0, 0, 0) | 0.000 | 1 | 1 |
| holes | (0, 0, 0) | 0.091 | 1 | 1 |
| holes | (0, 0, 0.5) | 0.137 | 1 | 1 |
| holes | (0, 0.5, 0.5) | 0.251 | 1 | 1 |
| electrons | (0, 0, 0) | 0.000 | 1 | 1 |

The highest valence band is 0.05 eV wide among the calculated points, and the lowest conduction band 2.00 eV.

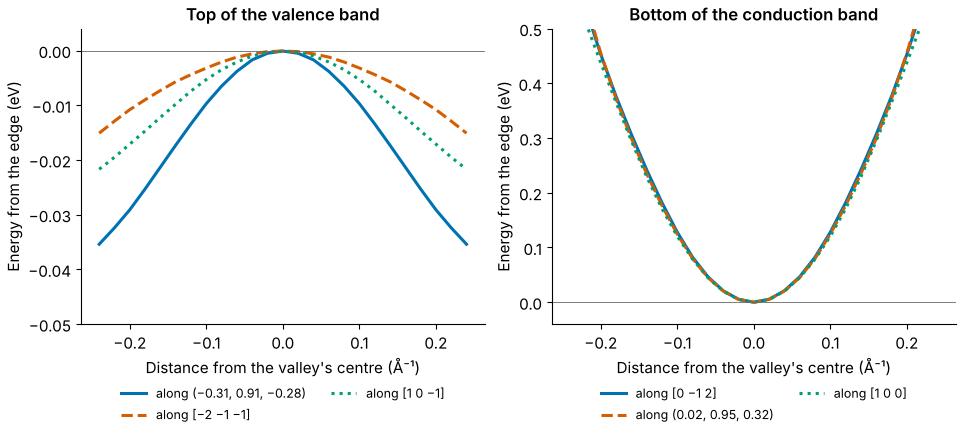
The interpolated bands of Zn3Ag2As2O9 (S17) near each edge, in r²SCAN, along the three principal axes of that side's conductivity. Thick lines are the band at the edge, and thin ones any of the next three that come into view. The two panels have their own scales.

The band at the holes' edge, in eV from that edge, through k = (0, 0, 0):

| Distance (Å⁻¹) | Along (−0.31, 0.91, −0.28) | Along [−2 −1 −1] | Along [1 0 −1] |
| --- | --- | --- | --- |
| −0.24 | −0.0354 | −0.0151 | −0.0217 |
| −0.22 | −0.0324 | −0.0129 | −0.0195 |
| −0.20 | −0.0291 | −0.0108 | −0.0171 |
| −0.18 | −0.0253 | −0.0090 | −0.0147 |
| −0.16 | −0.0213 | −0.0073 | −0.0122 |
| −0.14 | −0.0173 | −0.0057 | −0.0098 |
| −0.12 | −0.0134 | −0.0044 | −0.0074 |
| −0.10 | −0.0097 | −0.0032 | −0.0053 |
| −0.08 | −0.0065 | −0.0021 | −0.0035 |
| −0.06 | −0.0038 | −0.0012 | −0.0021 |
| −0.04 | −0.0017 | −0.0006 | −0.0010 |
| −0.02 | −0.0005 | −0.0002 | −0.0003 |
| 0.00 | −0.0001 | −0.0001 | −0.0001 |
| 0.02 | −0.0005 | −0.0002 | −0.0003 |
| 0.04 | −0.0017 | −0.0006 | −0.0010 |
| 0.06 | −0.0038 | −0.0012 | −0.0021 |
| 0.08 | −0.0065 | −0.0021 | −0.0035 |
| 0.10 | −0.0097 | −0.0032 | −0.0053 |
| 0.12 | −0.0134 | −0.0044 | −0.0074 |
| 0.14 | −0.0173 | −0.0057 | −0.0098 |
| 0.16 | −0.0213 | −0.0073 | −0.0122 |
| 0.18 | −0.0253 | −0.0090 | −0.0147 |
| 0.20 | −0.0291 | −0.0108 | −0.0171 |
| 0.22 | −0.0324 | −0.0129 | −0.0195 |
| 0.24 | −0.0354 | −0.0151 | −0.0217 |

Its rise is its mean move away from the gap at ±0.04 Å⁻¹, and a parabola has m/mₑ = 3.81 eV Å² × k² over that rise. These masses are the fitted series' at this one point, and the next section's average over all the warm carriers. A rise that is smaller than the fit's miss of 0.8 meV gives only a rough one.

| Along | Rise (meV) | Mass (mₑ) |
| --- | --- | --- |
| (−0.31, 0.91, −0.28) | 1.60 | 3.8 |
| [−2 −1 −1] | 0.50 | 12 |
| [1 0 −1] | 0.90 | 6.8 |

The band at the electrons' edge, in eV from that edge, through k = (0, 0, 0):

| Distance (Å⁻¹) | Along [0 −1 2] | Along (0.02, 0.95, 0.32) | Along [1 0 0] |
| --- | --- | --- | --- |
| −0.24 | 0.6297 | 0.6581 | 0.5918 |
| −0.22 | 0.5381 | 0.5513 | 0.5125 |
| −0.20 | 0.4530 | 0.4551 | 0.4378 |
| −0.18 | 0.3764 | 0.3719 | 0.3653 |
| −0.16 | 0.3068 | 0.2995 | 0.2950 |
| −0.14 | 0.2420 | 0.2350 | 0.2293 |
| −0.12 | 0.1820 | 0.1766 | 0.1708 |
| −0.10 | 0.1280 | 0.1244 | 0.1206 |
| −0.08 | 0.0823 | 0.0799 | 0.0786 |
| −0.06 | 0.0466 | 0.0451 | 0.0449 |
| −0.04 | 0.0210 | 0.0204 | 0.0201 |
| −0.02 | 0.0054 | 0.0052 | 0.0050 |
| 0.00 | 0.0000 | 0.0000 | 0.0000 |
| 0.02 | 0.0054 | 0.0052 | 0.0050 |
| 0.04 | 0.0210 | 0.0204 | 0.0201 |
| 0.06 | 0.0466 | 0.0451 | 0.0449 |
| 0.08 | 0.0823 | 0.0799 | 0.0786 |
| 0.10 | 0.1280 | 0.1244 | 0.1206 |
| 0.12 | 0.1820 | 0.1766 | 0.1708 |
| 0.14 | 0.2420 | 0.2350 | 0.2293 |
| 0.16 | 0.3068 | 0.2995 | 0.2950 |
| 0.18 | 0.3764 | 0.3719 | 0.3653 |
| 0.20 | 0.4530 | 0.4551 | 0.4378 |
| 0.22 | 0.5381 | 0.5513 | 0.5125 |
| 0.24 | 0.6297 | 0.6581 | 0.5918 |

Its rises and masses are found in the same way.

| Along | Rise (meV) | Mass (mₑ) |
| --- | --- | --- |
| [0 −1 2] | 21.00 | 0.29 |
| (0.02, 0.95, 0.32) | 20.40 | 0.30 |
| [1 0 0] | 20.10 | 0.30 |

### Effective masses

The mass that counts for conduction averages over every valley and band that the carriers occupy. With one time τ between collisions, σ = ne²τ/m, so the calculated σ/τ and n give the tensor 1/m without any knowledge of τ.

For holes at 300 K, BoltzTraP2 returned these densities and conductivities, with σ/τ in 10¹⁶ S/(m s):

| Fermi level into the band (eV) | Holes per cm³ | xx | xy | xz | yy | yz | zz |
| --- | --- | --- | --- | --- | --- | --- | --- |
| −0.290 | 1.12×10¹⁶ | 0.0008 | −0.0001 | 0.0002 | 0.0012 | −0.0001 | 0.0007 |
| −0.270 | 2.44×10¹⁶ | 0.0017 | −0.0002 | 0.0003 | 0.0025 | −0.0002 | 0.0016 |
| −0.250 | 5.28×10¹⁶ | 0.0037 | −0.0005 | 0.0007 | 0.0054 | −0.0005 | 0.0034 |
| −0.230 | 1.15×10¹⁷ | 0.0081 | −0.0010 | 0.0015 | 0.0117 | −0.0011 | 0.0073 |
| −0.210 | 2.48×10¹⁷ | 0.0175 | −0.0022 | 0.0034 | 0.0254 | −0.0023 | 0.0159 |
| −0.190 | 5.38×10¹⁷ | 0.0378 | −0.0049 | 0.0073 | 0.0551 | −0.0050 | 0.0344 |
| −0.170 | 1.17×10¹⁸ | 0.0820 | −0.0105 | 0.0157 | 0.1194 | −0.0109 | 0.0745 |
| −0.150 | 2.53×10¹⁸ | 0.1774 | −0.0228 | 0.0341 | 0.2585 | −0.0235 | 0.1613 |
| −0.130 | 5.47×10¹⁸ | 0.3834 | −0.0492 | 0.0737 | 0.5589 | −0.0506 | 0.3486 |
| −0.110 | 1.18×10¹⁹ | 0.8258 | −0.1055 | 0.1591 | 1.2043 | −0.1083 | 0.7509 |
| −0.090 | 2.54×10¹⁹ | 1.7653 | −0.2235 | 0.3414 | 2.5773 | −0.2286 | 1.6064 |
| −0.070 | 5.44×10¹⁹ | 3.7148 | −0.4619 | 0.7248 | 5.4363 | −0.4684 | 3.3853 |

Between those rows, the 1.0×10¹⁷ holes per cm³ of a net doping of 10¹⁷ have this σ/τ, in the same unit:

```
    0.007036    -0.000905     0.001350
   -0.000905     0.010250    -0.000932
    0.001350    -0.000932     0.006394
```

Dividing by ne²/mₑ = 0.2818, also in that unit, gives 1/m in 1/mₑ:

```
    0.02497    -0.00321     0.00479
   -0.00321     0.03638    -0.00331
    0.00479    -0.00331     0.02269
```

Its principal masses are 26 along (−0.31, 0.91, −0.28), over 30 along [2 1 1] and over 30 along [−1 0 1]. The conductivity mass of grains side by side is their harmonic mean, 35.7 mₑ, which says only that the band is flat and its carriers are localised. The Fermi level lies 0.234 eV from the edge, inside the gap, where one parabolic band of free electrons would hold 3.00×10¹⁵ per cm³. The density-of-states mass is therefore (1.00×10¹⁷/3.00×10¹⁵)^(2/3) = 10.4 mₑ.

With four different tenths of the k-points left out of the fit, though never the two at the edges, the conductivity mass is 36.16, 36.63, 35.64 and 37.89. Its largest change, 2.2 mₑ, is taken as the error from the sampling.

For electrons at 300 K, BoltzTraP2 returned these densities and conductivities, with σ/τ in 10¹⁶ S/(m s):

| Fermi level into the band (eV) | Electrons per cm³ | xx | xy | xz | yy | yz | zz |
| --- | --- | --- | --- | --- | --- | --- | --- |
| −0.150 | 1.25×10¹⁶ | 0.1123 | 0.0000 | 0.0001 | 0.1149 | −0.0010 | 0.1175 |
| −0.130 | 2.71×10¹⁶ | 0.2431 | 0.0001 | 0.0001 | 0.2488 | −0.0021 | 0.2543 |
| −0.110 | 5.85×10¹⁶ | 0.5256 | 0.0001 | 0.0003 | 0.5378 | −0.0045 | 0.5498 |
| −0.090 | 1.26×10¹⁷ | 1.1328 | 0.0003 | 0.0007 | 1.1591 | −0.0098 | 1.1850 |
| −0.070 | 2.70×10¹⁷ | 2.4254 | 0.0007 | 0.0015 | 2.4819 | −0.0209 | 2.5373 |
| −0.050 | 5.71×10¹⁷ | 5.1241 | 0.0015 | 0.0033 | 5.2442 | −0.0442 | 5.3610 |
| −0.030 | 1.18×10¹⁸ | 10.5496 | 0.0032 | 0.0072 | 10.8004 | −0.0915 | 11.0396 |
| −0.010 | 2.32×10¹⁸ | 20.7637 | 0.0059 | 0.0156 | 21.2724 | −0.1827 | 21.7368 |
| +0.010 | 4.29×10¹⁸ | 38.2134 | 0.0067 | 0.0312 | 39.2077 | −0.3491 | 40.0333 |
| +0.030 | 7.30×10¹⁸ | 64.7626 | −0.0087 | 0.0517 | 66.6104 | −0.6396 | 67.9181 |
| +0.050 | 1.15×10¹⁹ | 100.9240 | −0.0681 | 0.0559 | 104.1230 | −1.1279 | 105.9580 |
| +0.070 | 1.67×10¹⁹ | 146.0360 | −0.2029 | −0.0040 | 151.1070 | −1.9133 | 153.4300 |
| +0.090 | 2.30×10¹⁹ | 198.9440 | −0.4417 | −0.1881 | 206.3080 | −3.1131 | 209.0110 |
| +0.110 | 3.03×10¹⁹ | 258.5050 | −0.8177 | −0.5454 | 268.4210 | −4.8321 | 271.3500 |
| +0.130 | 3.84×10¹⁹ | 323.7900 | −1.3619 | −1.1117 | 336.3210 | −7.1091 | 339.3510 |
| +0.150 | 4.75×10¹⁹ | 394.0900 | −2.0880 | −1.9115 | 409.0620 | −9.8928 | 412.2810 |

Between those rows, the 1.0×10¹⁷ electrons per cm³ of a net doping of 10¹⁷ have this σ/τ, in the same unit:

```
    0.8979     0.0002     0.0005
    0.0002     0.9188    -0.0077
    0.0005    -0.0077     0.9393
```

Dividing by ne²/mₑ = 0.2818, also in that unit, gives 1/m in 1/mₑ:

```
    3.186     0.001     0.002
    0.001     3.261    -0.027
    0.002    -0.027     3.333
```

Its principal masses are 0.30 along [0 −1 2], 0.31 along (0.02, 0.95, 0.32) and 0.31 along [1 0 0]. The conductivity mass of grains side by side is their harmonic mean, 0.307 mₑ. The Fermi level lies 0.096 eV from the edge, inside the gap, where one parabolic band of free electrons would hold 6.06×10¹⁷ per cm³. The density-of-states mass is therefore (1.00×10¹⁷/6.06×10¹⁷)^(2/3) = 0.301 mₑ.

With four different tenths of the k-points left out of the fit, though never the two at the edges, the conductivity mass is 0.3079, 0.3065, 0.3067 and 0.3069. Its largest change, 0.0011 mₑ, is taken as the error from the sampling. BoltzTraP2's four fits and sums, for both carriers, took 32 s on 4 CPUs (Intel Xeon).

Hotter carriers reach further from the edge, where a band is no longer a parabola and other valleys begin:

| Carriers | T (K) | Lightest | Middle | Heaviest | Conductivity mass | Density-of-states mass |
| --- | --- | --- | --- | --- | --- | --- |
| holes | 300 | 26.0 | over 30 | over 30 | over 30 | 10.4 |
| holes | 600 | over 30 | over 30 | over 30 | over 30 | 8.43 |
| holes | 900 | over 30 | over 30 | over 30 | over 30 | 7.31 |
| electrons | 300 | 0.299 | 0.308 | 0.314 | 0.307 | 0.301 |
| electrons | 600 | 0.311 | 0.322 | 0.330 | 0.321 | 0.308 |
| electrons | 900 | 0.324 | 0.336 | 0.348 | 0.336 | 0.315 |

### The undoped crystal

A band holds carriers as N = 2(m kT/2πħ²)^(3/2) levels at its edge would, with m the density-of-states mass above. Heat then excites nᵢ = √(N_c N_v) exp(−E_g/2kT) of each kind. The gap is 1.133 + 2.314 = 3.447 eV, with the correction from the dielectric-dependent hybrid of r²SCAN, and is kept at its value for atoms at rest. Hybrids differ in how much exact exchange they mix in, and so in the gap. In the calculation of this polymorph's optics, HSE06 widens it by 2.396 − 1.086 = 1.310 eV. That would multiply nᵢ at 300 K by exp((2.314 − 1.310) eV/2kT), which is about 2.7×10⁸, and shows how uncertain nᵢ is.

| T (K) | N_c (per cm³) | N_v (per cm³) | E_g/2kT | nᵢ (per cm³) | Fermi level above the valence top (eV) |
| --- | --- | --- | --- | --- | --- |
| 300 | 4.14×10¹⁸ | 8.37×10²⁰ | 66.67 | 6.53×10⁻¹⁰ | 1.792 |
| 600 | 1.21×10¹⁹ | 1.74×10²¹ | 33.34 | 4.83×10⁵ | 1.852 |
| 900 | 2.30×10¹⁹ | 2.57×10²¹ | 22.22 | 5.43×10¹⁰ | 1.906 |

### The Hall effect

With one kind of carrier alone, a Hall measurement gives n/r in place of the carriers' density n. With one time between collisions, the factor r is 1 for a single parabolic band, and departs from it where bands are warped or where light and heavy carriers conduct together. The sums were taken on a mesh of 63×49×49. For each carrier, S is the sum of v²(−∂f/∂E) along an axis, in 1/mₑ, and A is that of the slopes times the band's curvature in the plane of two axes, in 1/mₑ². For a field along axis 3, r₃ = A₁₂/(S₁S₂), and likewise for the others. None is given where the carriers would have to move along an axis with a mass over 3, since they would hop. A time that changes with energy would raise r. The fit and these sums took 15 s on 16 CPUs (Intel Xeon).

For electrons, axes 1, 2 and 3 lie along [0 −1 2], (0.01, 0.95, 0.31) and [1 0 0].

| T (K) | Per cm³ | S₁ | S₂ | S₃ | A₂₃ | A₁₃ | A₁₂ | r₁ | r₂ | r₃ |
| --- | --- | --- | --- | --- | --- | --- | --- | --- | --- | --- |
| 300 | 10¹⁷ | 3.341 | 3.249 | 3.186 | 10.36 | 10.64 | 10.86 | 1.00 | 1.00 | 1.00 |
| 300 | 10¹⁹ | 3.301 | 3.213 | 3.133 | 10.07 | 10.34 | 10.61 | 1.00 | 1.00 | 1.00 |
| 300 | 10²⁰ | 2.905 | 2.767 | 2.728 | 7.540 | 7.916 | 8.017 | 1.00 | 1.00 | 1.00 |
| 600 | 10¹⁷ | 3.208 | 3.109 | 3.034 | 9.462 | 9.758 | 9.999 | 1.00 | 1.00 | 1.00 |
| 600 | 10¹⁹ | 3.171 | 3.068 | 2.992 | 9.212 | 9.511 | 9.755 | 1.00 | 1.00 | 1.00 |
| 600 | 10²⁰ | 2.887 | 2.759 | 2.670 | 7.360 | 7.701 | 7.949 | 1.00 | 1.00 | 1.00 |
| 900 | 10¹⁷ | 3.081 | 2.976 | 2.881 | 8.617 | 8.917 | 9.204 | 1.01 | 1.00 | 1.00 |
| 900 | 10¹⁹ | 3.054 | 2.946 | 2.848 | 8.431 | 8.733 | 9.027 | 1.00 | 1.00 | 1.00 |
| 900 | 10²⁰ | 2.867 | 2.756 | 2.603 | 7.170 | 7.456 | 7.893 | 1.00 | 1.00 | 1.00 |

### Limits

A mass's error bar is its largest change when a tenth of the k-points is left out of the fit. That covers the sampling alone, and not the functional or the model. Spin–orbit coupling is left out of S17, though heavy elements make up much of a band edge in the run that relaxed the cell, so that side's mass is uncertain. No Boltzmann mobility is given for holes. The holes' conductivity mass is over 3 electron masses, so they would go only about an atomic spacing between collisions, and band transport doesn't describe them. No Boltzmann mobility is given for electrons. It would need the static permittivity and the elastic constants of this cell from DFT. Whether the crystal can be doped is a question for its defects.

## Thermoelectric transport in Zn3Ag2As2O9 (S17)

The bands are VASP's, in r²SCAN, with a Hubbard U where the polymorph has one.

The values are those of state S17, which stands for the polymorph. The bands, and any rates of scattering, are those of the calculation of the carriers.

### From the bands alone

The Seebeck coefficient S is the mean entropy that a carrier takes with it, over its charge. It depends on how the time between collisions changes with energy, and not on its size, so with few carriers, all of one kind, the bands nearly settle it. Rigid bands are filled to each doping. Two simple models show how much it hangs on the scattering: one time for all carriers, and a rate in proportion to the density of states, as sound waves give. σ/τ is the conductivity for each second of that one time. A mean S is tr(σS)/tr σ, in which each direction counts by its conductivity, so off-diagonal terms can put it outside the three entries shown. The second model's rate can turn the sign of S, which is that model's doing and no prediction. Where heat excites about as many carriers as the doping gives, electrons and holes cancel in S, which then hangs on the gap and on the ratio of their times.

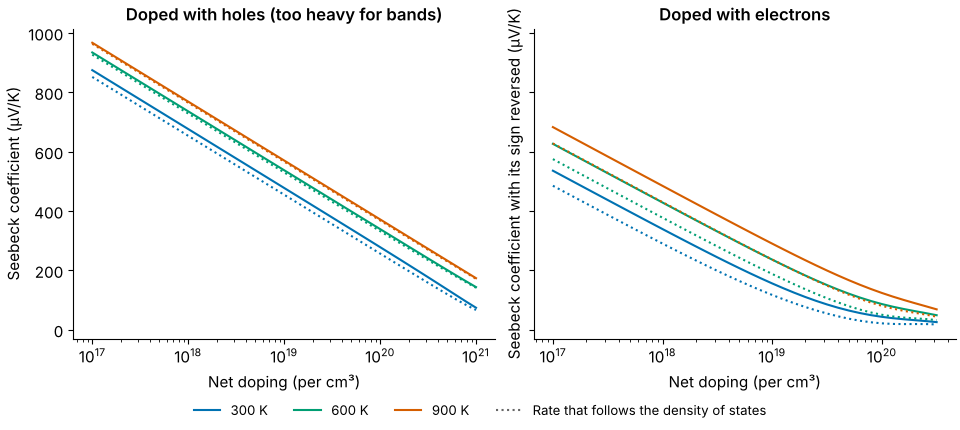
The Seebeck coefficient of Zn3Ag2As2O9 (S17) from its bands alone, for grains side by side. Solid lines give every carrier the same time between collisions, and dotted ones a rate of scattering in proportion to the density of states. Where the carriers are too heavy for bands, the values are only formal.

With holes, which are too heavy for band transport, so that these are formal values, BoltzTraP2's sums give the following, with S in μV/K:

| T (K) | Net doping per cm³ | Fermi level into the band (eV) | S xx | S yy | S zz | Mean S | Mean S in the second model | σ/τ (S/(m s)) |
| --- | --- | --- | --- | --- | --- | --- | --- | --- |
| 300 | 10¹⁷ | −0.234 | +873 | +875 | +879 | +875 | +852 | 7.89×10¹³ |
| 300 | 3×10¹⁷ | −0.205 | +779 | +780 | +784 | +780 | +757 | 2.37×10¹⁴ |
| 300 | 10¹⁸ | −0.174 | +675 | +677 | +680 | +676 | +654 | 7.89×10¹⁴ |
| 300 | 3×10¹⁸ | −0.146 | +580 | +582 | +586 | +582 | +559 | 2.36×10¹⁵ |
| 300 | 10¹⁹ | −0.114 | +476 | +478 | +482 | +478 | +455 | 7.85×10¹⁵ |
| 300 | 3×10¹⁹ | −0.086 | +382 | +383 | +387 | +383 | +360 | 2.33×10¹⁶ |
| 300 | 10²⁰ | −0.054 | +278 | +278 | +283 | +278 | +257 | 7.49×10¹⁶ |
| 300 | 3×10²⁰ | −0.023 | +182 | +179 | +187 | +182 | +163 | 2.03×10¹⁷ |
| 300 | 10²¹ | +0.018 | +82 | +61 | +85 | +74 | +67 | 4.65×10¹⁷ |
| 600 | 10¹⁷ | −0.505 | +945 | +921 | +944 | +934 | +927 | 4.04×10¹³ |
| 600 | 3×10¹⁷ | −0.448 | +850 | +826 | +849 | +840 | +832 | 1.21×10¹⁴ |
| 600 | 10¹⁸ | −0.386 | +747 | +723 | +745 | +736 | +729 | 4.03×10¹⁴ |
| 600 | 3×10¹⁸ | −0.329 | +652 | +628 | +651 | +641 | +634 | 1.21×10¹⁵ |
| 600 | 10¹⁹ | −0.267 | +548 | +524 | +547 | +538 | +530 | 4.02×10¹⁵ |
| 600 | 3×10¹⁹ | −0.209 | +454 | +429 | +452 | +443 | +436 | 1.20×10¹⁶ |
| 600 | 10²⁰ | −0.146 | +350 | +325 | +349 | +339 | +332 | 3.93×10¹⁶ |
| 600 | 3×10²⁰ | −0.086 | +257 | +230 | +255 | +245 | +239 | 1.12×10¹⁷ |
| 600 | 10²¹ | −0.013 | +158 | +124 | +154 | +144 | +142 | 3.14×10¹⁷ |
| 900 | 10¹⁷ | −0.788 | +979 | +953 | +974 | +967 | +963 | 2.81×10¹³ |
| 900 | 3×10¹⁷ | −0.702 | +884 | +859 | +879 | +873 | +869 | 8.42×10¹³ |
| 900 | 10¹⁸ | −0.609 | +780 | +755 | +776 | +769 | +765 | 2.81×10¹⁴ |
| 900 | 3×10¹⁸ | −0.524 | +686 | +660 | +681 | +674 | +670 | 8.42×10¹⁴ |
| 900 | 10¹⁹ | −0.430 | +582 | +556 | +577 | +570 | +567 | 2.80×10¹⁵ |
| 900 | 3×10¹⁹ | −0.345 | +487 | +462 | +483 | +476 | +472 | 8.38×10¹⁵ |
| 900 | 10²⁰ | −0.250 | +384 | +358 | +379 | +372 | +368 | 2.76×10¹⁶ |
| 900 | 3×10²⁰ | −0.162 | +289 | +263 | +284 | +277 | +274 | 8.00×10¹⁶ |
| 900 | 10²¹ | −0.057 | +186 | +158 | +180 | +174 | +172 | 2.38×10¹⁷ |

With four different tenths of the k-points left out of the fit, the mean S at 300 K and 10¹⁹ holes per cm³ is +477.9, +476.6, +478.0 and +475.2.

With electrons, BoltzTraP2's sums give the following, with S in μV/K:

| T (K) | Net doping per cm³ | Fermi level into the band (eV) | S xx | S yy | S zz | Mean S | Mean S in the second model | σ/τ (S/(m s)) |
| --- | --- | --- | --- | --- | --- | --- | --- | --- |
| 300 | 10¹⁷ | −0.096 | −535 | −537 | −536 | −536 | −485 | 9.19×10¹⁵ |
| 300 | 3×10¹⁷ | −0.067 | −441 | −442 | −442 | −442 | −391 | 2.76×10¹⁶ |
| 300 | 10¹⁸ | −0.035 | −339 | −340 | −339 | −339 | −290 | 9.17×10¹⁶ |
| 300 | 3×10¹⁸ | −0.002 | −248 | −249 | −248 | −248 | −203 | 2.74×10¹⁷ |
| 300 | 10¹⁹ | +0.044 | −156 | −157 | −156 | −156 | −117 | 9.06×10¹⁷ |
| 300 | 3×10¹⁹ | +0.109 | −88 | −88 | −88 | −88 | −57 | 2.64×10¹⁸ |
| 300 | 10²⁰ | +0.242 | −43 | −43 | −45 | −44 | −22 | 7.89×10¹⁸ |
| 300 | 3×10²⁰ | +0.468 | −23 | −29 | −27 | −27 | −18 | 2.22×10¹⁹ |
| 600 | 10¹⁷ | −0.248 | −626 | −627 | −627 | −627 | −575 | 8.78×10¹⁵ |
| 600 | 3×10¹⁷ | −0.191 | −531 | −532 | −532 | −532 | −481 | 2.63×10¹⁶ |
| 600 | 10¹⁸ | −0.127 | −428 | −429 | −429 | −429 | −378 | 8.77×10¹⁶ |
| 600 | 3×10¹⁸ | −0.068 | −335 | −336 | −336 | −335 | −285 | 2.63×10¹⁷ |
| 600 | 10¹⁹ | +0.004 | −236 | −237 | −237 | −236 | −188 | 8.67×10¹⁷ |
| 600 | 3×10¹⁹ | +0.088 | −153 | −154 | −155 | −154 | −109 | 2.53×10¹⁸ |
| 600 | 10²⁰ | +0.231 | −84 | −87 | −89 | −87 | −50 | 7.81×10¹⁸ |
| 600 | 3×10²⁰ | +0.464 | −46 | −54 | −51 | −51 | −34 | 2.22×10¹⁹ |
| 900 | 10¹⁷ | −0.422 | −681 | −684 | −684 | −683 | −628 | 8.40×10¹⁵ |
| 900 | 3×10¹⁷ | −0.336 | −586 | −589 | −590 | −588 | −533 | 2.52×10¹⁶ |
| 900 | 10¹⁸ | −0.242 | −483 | −486 | −486 | −485 | −430 | 8.39×10¹⁶ |
| 900 | 3×10¹⁸ | −0.155 | −389 | −392 | −392 | −391 | −337 | 2.51×10¹⁷ |
| 900 | 10¹⁹ | −0.054 | −288 | −291 | −292 | −290 | −237 | 8.31×10¹⁷ |
| 900 | 3×10¹⁹ | +0.053 | −200 | −205 | −205 | −203 | −152 | 2.45×10¹⁸ |
| 900 | 10²⁰ | +0.214 | −119 | −126 | −126 | −124 | −81 | 7.73×10¹⁸ |
| 900 | 3×10²⁰ | +0.456 | −68 | −76 | −69 | −71 | −46 | 2.21×10¹⁹ |

With four different tenths of the k-points left out of the fit, the mean S at 300 K and 10¹⁹ electrons per cm³ is −155.9, −155.8, −155.8 and −155.9.

### Limits

The error bar on a Seebeck coefficient from the bands alone is its largest change when a tenth of the k-points is left out of the fit. That covers the sampling alone, and not the functional or the model. Spin–orbit coupling is left out of S17, though heavy elements make up much of a band edge in the run that relaxed the cell, so that side's mass is uncertain. No power factor is given for holes. The holes' conductivity mass is over 3 electron masses, so they would go only about an atomic spacing between collisions, and band transport doesn't describe them. No power factor is given for electrons. It would need the static permittivity and the elastic constants of this cell from DFT. The holes are so heavy that they may hop, and the Seebeck coefficient of a band then doesn't apply. The bands are taken as rigid, and as they are at 0 K. Whether the crystal can be doped so far, or survives these temperatures, isn't decided here.
